# Simulated properties of Sr3Y13Al4, polymorph S6

Sr3Y13Al4 is treated as an alloy, with no charges. A structure search gave the polymorphs and their orderings their names. “The learned potential” is the interatomic potential of that search. PET-MAD and PET-OMat are open learned potentials, and are named wherever they're used. Our DFT code, like VASP, is a plane-wave DFT code. These logs supplement a report on the compound, whose other calculations supply the inputs that aren't derived here.

S6, an ordered state, as partly relaxed in r²SCAN+rVV10 with no U, in fractional coordinates:
P1; a 3.773, b 12.531, c 27.845, α 100.8, β 93.7, γ 90.0
Sr 0.084 0.176 0.292
Sr 0.544 0.376 0.204
Sr 0.143 0.478 0.349
Sr 0.066 0.719 0.283
Sr 0.501 0.629 0.142
Sr 0.534 0.933 0.205
Y 0.450 0.107 0.024
Y 0.889 0.470 0.897
Y 0.865 0.721 0.849
Y 0.325 0.834 0.766
Y 0.808 0.585 0.730
Y 0.274 0.369 0.657
Y 0.740 0.524 0.585
Y 0.684 0.557 0.465
Y 0.221 0.737 0.547
Y 0.000 0.117 0.127
Y 0.662 0.271 0.423
Y 0.971 0.359 0.067
Y 0.414 0.721 0.948
Y 0.949 0.605 0.025
Y 0.388 0.971 0.896
Y 0.364 0.219 0.847
Y 0.825 0.335 0.766
Y 0.308 0.084 0.728
Y 0.773 0.864 0.657
Y 0.240 0.025 0.588
Y 0.179 0.058 0.465
Y 0.722 0.238 0.548
Y 0.162 0.783 0.425
Y 0.470 0.870 0.065
Y 0.913 0.221 0.947
Y 0.626 0.971 0.362
Al 0.348 0.524 0.813
Al 0.274 0.671 0.657
Al 0.202 0.394 0.505
Al 0.929 0.918 0.980
Al 0.847 0.023 0.812
Al 0.774 0.177 0.658
Al 0.701 0.900 0.508
Al 0.429 0.414 0.981
Sr has 10 or 11 neighbours at 3.68–4.46 Å (uncounted ones from 4.50); Y has 11 to 14 neighbours at 3.05–4.19 Å (uncounted ones from 3.78); Al has 8 neighbours at 3.05–3.32 Å.

A calculation below may use another cell or other axes, or relax the structure again.

## Magnetism of Sr3Y13Al4, polymorph S6

These runs are our DFT code's, and start from VASP's structure. Unless another functional is named they are based on r²SCAN, with a Hubbard U where the polymorph has one.

These runs look for the magnetic ground state. They fix a Hubbard U, try several fillings of the open shells, and go on to compare spin orders where there are any to compare.

Starting structure, polymorph S6, from a relaxation in r²SCAN+rVV10 that didn't meet its tolerances
atoms  volume (Å³ an atom)
40     32.262

The state that goes on, after relaxation of the cell and atoms in r²SCAN+D4, polymorph S6
state    atoms  volume (Å³ an atom)  space group  E (eV)         gap (eV)  moments (μB)
start 1  40     32.34                P1           -126014.99076  0.0       none

The lowest order after its own relaxation in r²SCAN+D4, polymorph S6
state         atoms  volume (Å³ an atom)  space group  E (eV)         gap (eV)  moments (μB)
lowest order  40     32.34                P1           -126014.99075  0.0       none

On the structure relaxed in r2SCAN+D4, polymorph S6 (40 atoms, P1, 32.34 Å³ an atom). The gaps are between the points of a coarse k-mesh, and so are upper limits
method and order         E (eV)         gap (eV)  net moment (μB)  moments (μB)
r2SCAN+D4, lowest order  -126015.04322  0.0       0.0              none
HSE06+D4, lowest order   -125726.00384  0.0       0.0              none

Our DFT code, polymorph S6: the final runs once more, on the same structure and k-mesh, started with large moments
method     seeded Σ|m| (μB)  largest site moment (μB)  net moment (μB)  gap (eV)  E (eV)        above the earlier run (meV a cell)
r2SCAN+D4  40.0              0.21                      3.76             0.000     -126015.3072  -264
HSE06+D4   40.0              0.18                      2.66             0.000     -125726.1443  -140
a run that keeps moments and lies lower shows that the earlier one without any was an excited state. The structure wasn't relaxed again

### Limits

An order is the lowest only among the collinear ones that were tried, and on the one state of the open shells that they started from. Any temperature is for classical spins with fitted couplings. For an open f shell that isn't half filled, those leave out the shell's large anisotropy, and the temperature is no prediction.

## Charges and bonding of Sr3Y13Al4 in polymorph S6

It is one ordered structure, in space group P1.

Bader's analysis divides space at the surfaces across which the electron density has no gradient, so that each nucleus has a basin. The basins were found in the density of all electrons, rebuilt from the projector-augmented waves, with the weights of Yu and Trinkle in critic2. The smooth valence density was then added up in them, since a grid can't resolve the cusps at the nuclei.

The cell has 40 atoms, and these vectors in Å, which fix the axes x, y and z and all fractional coordinates: a₁ = (3.7731, 0.0000, 0.0000); a₂ = (-0.0055, 12.5307, 0.0000); a₃ = (-1.8092, -5.2037, 27.2945). The density is that of r²SCAN+rVV10 in VASP at 600 eV, on a 9×3×2 mesh of k-points, and is tabulated on a grid of 64×216×480 points.

```
       N       E                     dE             d eps       ncg     rms          rms(c)
DAV:   1     0.238406251883E+04    0.23841E+04   -0.19031E+05 12544   0.175E+03
DAV:   2    -0.430355801480E+03   -0.28144E+04   -0.27149E+04 13760   0.440E+02
DAV:   3    -0.762439184248E+03   -0.33208E+03   -0.31965E+03 18048   0.101E+02
DAV:   4    -0.821572232768E+03   -0.59133E+02   -0.57894E+02 20184   0.312E+01
DAV:   5    -0.828562198518E+03   -0.69900E+01   -0.69522E+01 19512   0.105E+01
DAV:   6    -0.828974999789E+03   -0.41280E+00   -0.41182E+00 19784   0.252E+00    0.126E+02
DAV:   7    -0.704184781539E+03    0.12479E+03   -0.10183E+02 17792   0.124E+01    0.127E+02
DAV:   8    -0.703892737939E+03    0.29204E+00   -0.38689E+00 16440   0.287E+00    0.128E+02
DAV:   9    -0.708437434672E+03   -0.45447E+01   -0.36538E+00 14264   0.351E+00    0.145E+02
DAV:  10    -0.701874787321E+03    0.65626E+01   -0.15494E+02 13576   0.226E+01    0.242E+01
DAV:  11    -0.701134086076E+03    0.74070E+00   -0.19612E+01 17008   0.635E+00    0.280E+01
DAV:  12    -0.700687690375E+03    0.44640E+00   -0.85283E-01 17176   0.152E+00    0.262E+01
DAV:  13    -0.699449579901E+03    0.12381E+01   -0.18144E+00 15800   0.209E+00    0.164E+01
DAV:  14    -0.697959771253E+03    0.14898E+01   -0.32375E+00 15144   0.275E+00    0.128E+01
DAV:  15    -0.697851311905E+03    0.10846E+00   -0.72846E-01 17152   0.118E+00    0.968E+00
DAV:  16    -0.697759469352E+03    0.91843E-01   -0.10430E-01 15480   0.604E-01    0.772E+00
DAV:  17    -0.697616348553E+03    0.14312E+00   -0.49136E-01 15496   0.156E+00    0.500E+00
DAV:  18    -0.697627686645E+03   -0.11338E-01   -0.11357E-01 16856   0.591E-01    0.372E+00
DAV:  19    -0.697621440759E+03    0.62459E-02   -0.15232E-02 17696   0.246E-01    0.332E+00
DAV:  20    -0.697615640784E+03    0.58000E-02   -0.27818E-02 15360   0.369E-01    0.214E+00
DAV:  21    -0.697617127780E+03   -0.14870E-02   -0.78151E-03 16808   0.161E-01    0.171E+00
DAV:  22    -0.697617402921E+03   -0.27514E-03   -0.13590E-03 17584   0.653E-02    0.156E+00
DAV:  23    -0.697618073525E+03   -0.67060E-03   -0.19075E-03 15952   0.104E-01    0.116E+00
DAV:  24    -0.697618641867E+03   -0.56834E-03   -0.10251E-03 16360   0.757E-02    0.862E-01
DAV:  25    -0.697619011071E+03   -0.36920E-03   -0.41722E-04 15968   0.529E-02    0.623E-01
DAV:  26    -0.697619256666E+03   -0.24559E-03   -0.51691E-04 14904   0.625E-02    0.329E-01
DAV:  27    -0.697619199866E+03    0.56800E-04   -0.17349E-04 16408   0.228E-02    0.316E-01
DAV:  28    -0.697619175542E+03    0.24324E-04   -0.29861E-05 10112   0.971E-03    0.306E-01
DAV:  29    -0.697619172037E+03    0.35051E-05   -0.78693E-05 11688   0.204E-02
   1 F= -.69761917E+03 E0= -.69750578E+03  d E =-.226774E+00
```

This is critic2's table, with the atoms in order of atomic number. Volumes are in bohr³, each of 0.14818 Å³. The last column has the valence electrons in each basin, and the columns cp, ncp and mult, which label the sites, aren't used. Nor are Pop and Lap, the sums of the whole density and its Laplacian, which the cusps spoil.

```
* Integrated atomic properties
# Integrable properties 1 to 4
# Id   cp   ncp   Name  Z   mult     Volume            Pop             Lap          electrons
  1    1    1      Al   13  --   2.62386216E+02  1.52927825E+01  3.83116694E-01  5.21467960E+00
  2    2    2      Al   13  --   2.55560549E+02  1.49986629E+01 -1.29214010E-01  5.14517466E+00
  3    3    3      Al   13  --   2.69656236E+02  1.53716539E+01 -9.04103466E-01  5.30854877E+00
  4    4    4      Al   13  --   2.55714004E+02  1.50878631E+01  4.12935499E-01  5.15509641E+00
  5    5    5      Al   13  --   2.62033551E+02  1.51749539E+01  4.60022418E-01  5.21287136E+00
  6    6    6      Al   13  --   2.55479354E+02  1.50032593E+01 -4.41642875E-01  5.14883480E+00
  7    7    7      Al   13  --   2.60796669E+02  1.52133611E+01  2.49037262E-01  5.25465463E+00
  8    8    8      Al   13  --   2.64722370E+02  1.50809448E+01 -1.38475801E-01  5.21951227E+00
  9    9    9      Sr   38  --   2.23465082E+02  3.64405774E+01  7.86335278E-01  9.26119226E+00
  10   10   10     Sr   38  --   2.62701453E+02  3.69895438E+01  1.19101011E-03  9.40521243E+00
  11   11   11     Sr   38  --   2.39087828E+02  3.74676623E+01  5.17383476E-01  9.35254768E+00
  12   12   12     Sr   38  --   3.05540422E+02  3.64383230E+01 -6.05208862E-02  9.73479359E+00
  13   13   13     Sr   38  --   2.25669065E+02  4.91349745E+01 -3.11499706E-01  9.26500747E+00
  14   14   14     Sr   38  --   2.30267802E+02  3.59976788E+01  7.15582957E-01  9.30911276E+00
  15   15   15     Y    39  --   1.95917755E+02  3.74281334E+01 -1.31974041E-01  1.07117275E+01
  16   16   16     Y    39  --   1.46423794E+02  3.64768749E+01  3.75318841E-03  9.84093029E+00
  17   17   17     Y    39  --   1.68011089E+02  3.68017028E+01  7.41913542E-02  1.03313859E+01
  18   18   18     Y    39  --   1.53437742E+02  3.68783676E+01  7.73641745E-03  9.99721936E+00
  19   19   19     Y    39  --   1.63007313E+02  3.69209005E+01 -1.08507683E-01  1.01865335E+01
  20   20   20     Y    39  --   1.54615259E+02  3.63732889E+01 -1.58307078E-01  9.95372969E+00
  21   21   21     Y    39  --   1.58303215E+02  3.76750282E+01  2.25751015E-01  1.01268423E+01
  22   22   22     Y    39  --   2.13074291E+02  3.82280636E+01  5.13071159E-02  1.06843766E+01
  23   23   23     Y    39  --   1.51673888E+02  3.66824295E+01  1.46099769E-01  9.98479905E+00
  24   24   24     Y    39  --   3.32909332E+02  4.25164351E+01 -5.63798959E-01  1.14189952E+01
  25   25   25     Y    39  --   2.92474214E+02  3.78845296E+01  2.12158844E-01  1.12314134E+01
  26   26   26     Y    39  --   2.83324894E+02  3.84057255E+01  2.29920272E-01  1.11154090E+01
  27   27   27     Y    39  --   1.81641338E+02  3.70962444E+01 -5.86211871E-01  1.05554305E+01
  28   28   28     Y    39  --   2.05579355E+02  3.76110644E+01 -5.46438663E-01  1.05510826E+01
  29   29   29     Y    39  --   1.48622921E+02  3.83152091E+01 -6.59029477E-01  9.89428982E+00
  30   30   30     Y    39  --   1.70876220E+02  3.69771058E+01 -2.59929512E-01  1.03903423E+01
  31   31   31     Y    39  --   1.53468110E+02  3.71519558E+01  1.83984556E-01  9.99904423E+00
  32   32   32     Y    39  --   1.62537362E+02  3.68846286E+01 -1.39198511E-02  1.01629453E+01
  33   33   33     Y    39  --   1.54809166E+02  3.64315050E+01 -2.29867316E-01  9.95190824E+00
  34   34   34     Y    39  --   1.60463961E+02  3.67832131E+01 -2.60773229E-01  1.01620358E+01
  35   35   35     Y    39  --   2.01644791E+02  3.72719905E+01  5.51060802E-01  1.07828220E+01
  36   36   36     Y    39  --   1.50900096E+02  3.72200498E+01  3.17423249E-01  9.95434241E+00
  37   37   37     Y    39  --   2.54638861E+02  3.93430571E+01 -2.69953625E-02  1.08841492E+01
  38   38   38     Y    39  --   2.30723697E+02  4.43824418E+01  1.16599996E+00  1.05431146E+01
  39   39   39     Y    39  --   1.59614564E+02  3.66643974E+01 -6.75510922E-02  1.02402881E+01
  40   40   40     Y    39  --   3.30138375E+02  3.81155810E+01 -7.09226921E-01  1.14251053E+01
  41    --   --    ??   --  --   1.55256123E+01  2.53684139E-01 -1.98879156E-01  2.53652213E-01
  42    --   --    ??   --  --   1.37046728E+01  2.28465165E-01 -8.14410133E-02  2.28368336E-01
  43    --   --    ??   --  --   1.43044936E+01  2.37507200E-01 -2.73745831E-02  2.37451618E-01
  44    --   --    ??   --  --   1.31507186E+01  2.13024711E-01 -7.93085866E-02  2.13026984E-01
------------------------------------------------------------------------------------------------
  Sum                            8.70859770E+03  1.33714485E+03  1.41311407E-11  3.70000000E+02
```

critic2 took 24.8 s, reading the grids included, with 16 threads (AMD EPYC).

The basins hold 370.000 of the cell's 370 valence electrons, and fill 1290.48 of its 1290.48 Å³. An atom's charge is the valence count that the calculation gives it, less the electrons N in its basin. Its radius is that of a sphere of the basin's volume.

| Site | Atoms | Fractional position | Valence | N | Charge (e) | Volume (Å³) | Radius (Å) |
| --- | --- | --- | --- | --- | --- | --- | --- |
| Sr1 | 1 | 0.084 0.176 0.292 | 10 | 9.261 | +0.739 | 33.11 | 1.99 |
| Sr2 | 1 | 0.544 0.376 0.204 | 10 | 9.405 | +0.595 | 38.93 | 2.10 |
| Sr3 | 1 | 0.143 0.478 0.348 | 10 | 9.352 | +0.648 | 35.43 | 2.04 |
| Sr4 | 1 | 0.066 0.719 0.283 | 10 | 9.735 | +0.265 | 45.28 | 2.21 |
| Sr5 | 1 | 0.501 0.629 0.142 | 10 | 9.265 | +0.735 | 33.44 | 2.00 |
| Sr6 | 1 | 0.534 0.933 0.205 | 10 | 9.309 | +0.691 | 34.12 | 2.01 |
| Y1 | 1 | 0.450 0.107 0.024 | 11 | 10.712 | +0.288 | 29.03 | 1.91 |
| Y2 | 1 | 0.889 0.470 0.897 | 11 | 9.841 | +1.159 | 21.70 | 1.73 |
| Y3 | 1 | 0.865 0.721 0.849 | 11 | 10.331 | +0.669 | 24.90 | 1.81 |
| Y4 | 1 | 0.325 0.834 0.766 | 11 | 9.997 | +1.003 | 22.74 | 1.76 |
| Y5 | 1 | 0.808 0.585 0.730 | 11 | 10.187 | +0.813 | 24.16 | 1.79 |
| Y6 | 1 | 0.274 0.369 0.657 | 11 | 9.954 | +1.046 | 22.91 | 1.76 |
| Y7 | 1 | 0.740 0.524 0.585 | 11 | 10.127 | +0.873 | 23.46 | 1.78 |
| Y8 | 1 | 0.684 0.557 0.465 | 11 | 10.684 | +0.316 | 31.57 | 1.96 |
| Y9 | 1 | 0.221 0.737 0.547 | 11 | 9.985 | +1.015 | 22.48 | 1.75 |
| Y10 | 1 | 0.000 0.117 0.127 | 11 | 11.419 | -0.419 | 49.33 | 2.28 |
| Y11 | 1 | 0.662 0.271 0.423 | 11 | 11.231 | -0.231 | 43.34 | 2.18 |
| Y12 | 1 | 0.971 0.359 0.067 | 11 | 11.115 | -0.115 | 41.98 | 2.16 |
| Y13 | 1 | 0.414 0.721 0.948 | 11 | 10.555 | +0.445 | 26.92 | 1.86 |
| Y14 | 1 | 0.949 0.605 0.025 | 11 | 10.551 | +0.449 | 30.46 | 1.94 |
| Y15 | 1 | 0.388 0.971 0.896 | 11 | 9.894 | +1.106 | 22.02 | 1.74 |
| Y16 | 1 | 0.364 0.219 0.847 | 11 | 10.390 | +0.610 | 25.32 | 1.82 |
| Y17 | 1 | 0.825 0.335 0.766 | 11 | 9.999 | +1.001 | 22.74 | 1.76 |
| Y18 | 1 | 0.308 0.084 0.728 | 11 | 10.163 | +0.837 | 24.09 | 1.79 |
| Y19 | 1 | 0.773 0.864 0.657 | 11 | 9.952 | +1.048 | 22.94 | 1.76 |
| Y20 | 1 | 0.240 0.025 0.588 | 11 | 10.162 | +0.838 | 23.78 | 1.78 |
| Y21 | 1 | 0.179 0.058 0.465 | 11 | 10.783 | +0.217 | 29.88 | 1.93 |
| Y22 | 1 | 0.722 0.238 0.548 | 11 | 9.954 | +1.046 | 22.36 | 1.75 |
| Y23 | 1 | 0.162 0.783 0.425 | 11 | 10.884 | +0.116 | 37.73 | 2.08 |
| Y24 | 1 | 0.470 0.870 0.065 | 11 | 10.543 | +0.457 | 34.19 | 2.01 |
| Y25 | 1 | 0.913 0.221 0.947 | 11 | 10.240 | +0.760 | 23.65 | 1.78 |
| Y26 | 1 | 0.626 0.971 0.362 | 11 | 11.425 | -0.425 | 48.92 | 2.27 |
| Al1 | 1 | 0.348 0.524 0.813 | 3 | 5.215 | -2.215 | 38.88 | 2.10 |
| Al2 | 1 | 0.274 0.671 0.657 | 3 | 5.145 | -2.145 | 37.87 | 2.08 |
| Al3 | 1 | 0.202 0.394 0.505 | 3 | 5.309 | -2.309 | 39.96 | 2.12 |
| Al4 | 1 | 0.929 0.918 0.980 | 3 | 5.155 | -2.155 | 37.89 | 2.08 |
| Al5 | 1 | 0.847 0.023 0.812 | 3 | 5.213 | -2.213 | 38.83 | 2.10 |
| Al6 | 1 | 0.774 0.177 0.658 | 3 | 5.149 | -2.149 | 37.86 | 2.08 |
| Al7 | 1 | 0.701 0.900 0.508 | 3 | 5.255 | -2.255 | 38.65 | 2.10 |
| Al8 | 1 | 0.429 0.414 0.981 | 3 | 5.220 | -2.220 | 39.23 | 2.11 |

The density also has 4 maxima away from the nuclei, whose 0.93 electrons a cell belong to no atom here. The largest holds 0.25.

For an error bar the charges were found again in r²SCAN with lighter settings: 500 eV, a 6×2×1 mesh, a grid of 54×180×384 points and no rVV10.

```
* Integrated atomic properties
# Integrable properties 1 to 4
# Id   cp   ncp   Name  Z   mult     Volume            Pop             Lap          electrons
  1    1    1      Al   13  --   2.62376463E+02  1.52870775E+01  1.16939273E-01  5.21440813E+00
  2    2    2      Al   13  --   2.55031901E+02  1.49423424E+01  1.26436920E+00  5.13189027E+00
  3    3    3      Al   13  --   2.70027320E+02  1.63460224E+01  2.63627831E-01  5.31570614E+00
  4    4    4      Al   13  --   2.56118398E+02  1.56305429E+01 -4.54464573E-01  5.16127635E+00
  5    5    5      Al   13  --   2.61850280E+02  1.51314195E+01 -5.24247030E-03  5.21059780E+00
  6    6    6      Al   13  --   2.55076924E+02  1.50606698E+01 -5.54843167E-02  5.13910761E+00
  7    7    7      Al   13  --   2.61154181E+02  1.63485679E+01  1.31875573E+00  5.26208000E+00
  8    8    8      Al   13  --   2.65052593E+02  1.52251931E+01 -5.78163309E-01  5.22466049E+00
  9    9    9      Sr   38  --   2.22801287E+02  3.56587487E+01  3.26381410E-02  9.25718397E+00
  10   10   10     Sr   38  --   2.58871254E+02  3.58670318E+01 -2.73023767E-01  9.37923362E+00
  11   11   11     Sr   38  --   2.39295333E+02  3.76300534E+01 -6.71838944E-02  9.35380296E+00
  12   12   12     Sr   38  --   3.07558548E+02  3.61041255E+01 -2.02207736E-01  9.74960253E+00
  13   13   13     Sr   38  --   2.24169614E+02  3.65872935E+01 -3.97864539E-01  9.25512888E+00
  14   14   14     Sr   38  --   2.28408335E+02  3.65036149E+01 -6.51748262E-01  9.29616390E+00
  15   15   15     Y    39  --   1.95633321E+02  3.74747333E+01  4.49406912E-01  1.07080584E+01
  16   16   16     Y    39  --   1.47018559E+02  3.63216927E+01 -1.45862884E-01  9.85232907E+00
  17   17   17     Y    39  --   1.68622421E+02  3.80794757E+01 -1.55858679E-02  1.03401639E+01
  18   18   18     Y    39  --   1.54196093E+02  3.68876157E+01  4.95976703E-01  1.00090658E+01
  19   19   19     Y    39  --   1.62332203E+02  3.67237656E+01 -6.86773541E-02  1.01789170E+01
  20   20   20     Y    39  --   1.56065890E+02  3.64135349E+01 -5.56506030E-01  9.97544526E+00
  21   21   21     Y    39  --   1.57906516E+02  3.76644239E+01 -6.57296018E-01  1.01216350E+01
  22   22   22     Y    39  --   2.14538858E+02  3.73036401E+01  4.49708447E-01  1.06990115E+01
  23   23   23     Y    39  --   1.52438821E+02  3.94629046E+01 -2.07813690E+00  9.99640316E+00
  24   24   24     Y    39  --   3.34454216E+02  7.02222175E+01 -6.95419175E-01  1.14366053E+01
  25   25   25     Y    39  --   2.93975536E+02  3.76506128E+01 -4.51156420E-02  1.12306667E+01
  26   26   26     Y    39  --   2.82976177E+02  3.75438264E+01  3.01661503E-01  1.11041040E+01
  27   27   27     Y    39  --   1.81353058E+02  3.73510712E+01  1.43951226E+00  1.05535963E+01
  28   28   28     Y    39  --   2.06384558E+02  3.70569034E+01  4.45205946E-01  1.05606588E+01
  29   29   29     Y    39  --   1.49035502E+02  4.15690151E+01 -2.04210044E-01  9.90190951E+00
  30   30   30     Y    39  --   1.71347196E+02  3.67500602E+01 -6.64698482E-01  1.03963898E+01
  31   31   31     Y    39  --   1.54271707E+02  3.63989979E+01  1.53204498E-01  1.00108486E+01
  32   32   32     Y    39  --   1.61775573E+02  3.66832194E+01  1.21873900E-01  1.01538114E+01
  33   33   33     Y    39  --   1.56833321E+02  3.65027966E+01 -6.63234891E-01  9.98255515E+00
  34   34   34     Y    39  --   1.59900516E+02  3.67993148E+01 -2.74042618E-01  1.01548256E+01
  35   35   35     Y    39  --   2.00766186E+02  3.71279356E+01 -2.39560106E-01  1.07672859E+01
  36   36   36     Y    39  --   1.51542689E+02  3.66817687E+01  2.99487795E-01  9.96413463E+00
  37   37   37     Y    39  --   2.53208579E+02  3.80253783E+01  5.84945811E-01  1.08625322E+01
  38   38   38     Y    39  --   2.31071806E+02  3.70158095E+01  6.36606388E-01  1.05455220E+01
  39   39   39     Y    39  --   1.60787708E+02  3.66919763E+01  5.56155192E-02  1.02582941E+01
  40   40   40     Y    39  --   3.31059577E+02  3.92550486E+01 -6.30779990E-02  1.14375156E+01
  41    --   --    ??   --  --   1.24456490E+01  2.08238541E-01  1.32234082E+00  2.08225346E-01
  42    --   --    ??   --  --   1.31690632E+01  2.19406225E-01  6.16339222E-02  2.19400735E-01
  43    --   --    ??   --  --   1.39190904E+01  2.28185123E-01 -7.20201901E-02  2.28108676E-01
  44    --   --    ??   --  --   1.17748760E+01  1.91194920E-01 -6.84683538E-01  1.91138314E-01
------------------------------------------------------------------------------------------------
  Sum                            8.70859770E+03  1.34882747E+03  9.61586366E-12  3.70000000E+02
```

critic2 took 14.1 s, reading the grids included, with 16 threads (AMD EPYC).

The error bar is the size of the change in each element's mean. It covers the settings, but neither the functional nor the choice of how to divide space.

| Element | First run (e) | Lighter settings (e) | ± |
| --- | --- | --- | --- |
| Sr | +0.612 | +0.618 | 0.006 |
| Y | +0.574 | +0.569 | 0.005 |
| Al | -2.207 | -2.207 | 0.000 |

Hirshfeld's rule divides space otherwise. It shares the density at each point among the atoms in proportion to their free, neutral densities, and usually gives smaller charges. Here it was applied to the smooth valence density of the first run.

```
* Integrated atomic properties
# Integrable properties 1 to 4
# Id   cp   ncp   Name  Z   mult     Volume            Pop             Lap          electrons
  1    1    1      Al   13  --   1.41864709E+02  1.31740817E+01 -2.59538866E-01  3.14538042E+00
  2    2    2      Al   13  --   1.42095437E+02  1.29844308E+01 -2.83715401E-01  3.18061189E+00
  3    3    3      Al   13  --   1.42105378E+02  1.31749670E+01 -2.56549131E-01  3.16221931E+00
  4    4    4      Al   13  --   1.40670763E+02  1.30324807E+01 -2.55541050E-01  3.15039983E+00
  5    5    5      Al   13  --   1.41743016E+02  1.30580427E+01 -2.59479937E-01  3.14552986E+00
  6    6    6      Al   13  --   1.41773473E+02  1.29853654E+01 -2.80359410E-01  3.18105688E+00
  7    7    7      Al   13  --   1.39987737E+02  1.30622865E+01 -2.50059714E-01  3.15508640E+00
  8    8    8      Al   13  --   1.42690478E+02  1.29719764E+01 -2.66220700E-01  3.16019729E+00
  9    9    9      Sr   38  --   3.07467157E+02  3.71647646E+01  5.83841396E-02  9.98528741E+00
  10   10   10     Sr   38  --   3.29593568E+02  3.75491497E+01  5.11515111E-02  9.96481613E+00
  11   11   11     Sr   38  --   3.03253283E+02  3.80956156E+01  6.34655147E-02  9.98000249E+00
  12   12   12     Sr   38  --   3.25710746E+02  3.66747912E+01  4.15901713E-02  9.97126838E+00
  13   13   13     Sr   38  --   3.04415356E+02  4.98505923E+01  5.67562820E-02  9.98033340E+00
  14   14   14     Sr   38  --   3.08548487E+02  3.66751570E+01  5.43579729E-02  9.98656622E+00
  15   15   15     Y    39  --   2.08154537E+02  3.77474783E+01  4.58386308E-02  1.10178437E+01
  16   16   16     Y    39  --   2.08994930E+02  3.75598490E+01  1.31526517E-01  1.09016365E+01
  17   17   17     Y    39  --   2.05431312E+02  3.74595330E+01  7.48945312E-02  1.09751197E+01
  18   18   18     Y    39  --   2.08487059E+02  3.78347582E+01  1.01101828E-01  1.09362806E+01
  19   19   19     Y    39  --   2.05206328E+02  3.76952416E+01  1.08266606E-01  1.09370981E+01
  20   20   20     Y    39  --   2.12715740E+02  3.73527184E+01  1.21102582E-01  1.09166945E+01
  21   21   21     Y    39  --   2.04161460E+02  3.85155073E+01  1.03451429E-01  1.09422617E+01
  22   22   22     Y    39  --   2.25337172E+02  3.85431903E+01  4.15612354E-02  1.09873768E+01
  23   23   23     Y    39  --   2.07835025E+02  3.76593358E+01  1.02437361E-01  1.09443954E+01
  24   24   24     Y    39  --   2.68953632E+02  4.20914390E+01 -5.21158949E-02  1.09936925E+01
  25   25   25     Y    39  --   2.45037844E+02  3.76099689E+01  1.66596613E-02  1.09448033E+01
  26   26   26     Y    39  --   2.48238659E+02  3.82431481E+01  2.53423846E-02  1.09422908E+01
  27   27   27     Y    39  --   2.04092718E+02  3.75474709E+01  6.48193563E-02  1.09922943E+01
  28   28   28     Y    39  --   2.25050838E+02  3.80582567E+01  4.08382300E-02  1.09852174E+01
  29   29   29     Y    39  --   2.07783222E+02  3.93495285E+01  1.25202732E-01  1.09057218E+01
  30   30   30     Y    39  --   2.04876713E+02  3.75829470E+01  7.05043100E-02  1.09821311E+01
  31   31   31     Y    39  --   2.08501852E+02  3.81072585E+01  1.00085557E-01  1.09367735E+01
  32   32   32     Y    39  --   2.06282719E+02  3.76771410E+01  1.09919926E-01  1.09319242E+01
  33   33   33     Y    39  --   2.13385998E+02  3.74120915E+01  1.18712433E-01  1.09168905E+01
  34   34   34     Y    39  --   2.03955793E+02  3.75873034E+01  1.04115490E-01  1.09406354E+01
  35   35   35     Y    39  --   2.10370180E+02  3.75176804E+01  4.63975311E-02  1.10158492E+01
  36   36   36     Y    39  --   2.07807812E+02  3.82130262E+01  1.07990932E-01  1.09295380E+01
  37   37   37     Y    39  --   2.42222447E+02  3.94308576E+01  2.45962414E-02  1.09595234E+01
  38   38   38     Y    39  --   2.43827135E+02  4.47953550E+01  3.00759413E-02  1.09448402E+01
  39   39   39     Y    39  --   2.02527773E+02  3.74195644E+01  6.97697711E-02  1.09807114E+01
  40   40   40     Y    39  --   2.67439214E+02  3.76804954E+01 -4.73367056E-02  1.09897002E+01
------------------------------------------------------------------------------------------------
  Sum                            8.70859770E+03  1.33714485E+03 -1.13290943E-09  3.70000000E+02
```

critic2 took 41.3 s, reading the grids included, with 16 threads (AMD EPYC).

| Element | Valence | Mean N | Hirshfeld charge (e) | Bader charge (e) |
| --- | --- | --- | --- | --- |
| Sr | 10 | 9.978 | +0.022 | +0.612 |
| Y | 11 | 10.956 | +0.044 | +0.574 |
| Al | 3 | 3.160 | -0.160 | -2.207 |

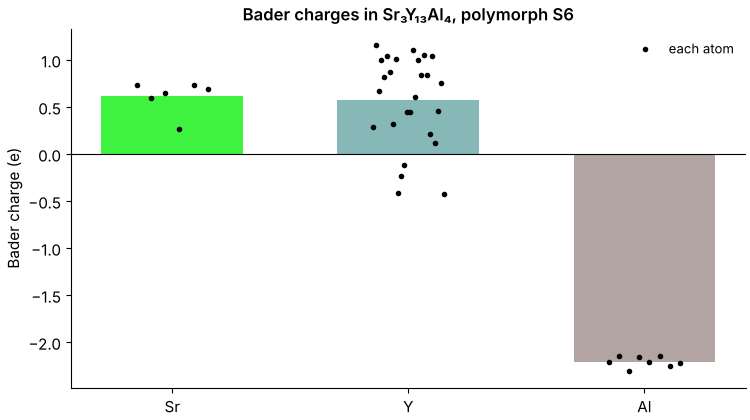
The Bader charge of each atom (dots) and each element's mean (bars).

Neighbours are pairs with no third atom in the sphere that they span, and within 1.2 times either atom's nearest distance, with each distance scaled by the two covalent radii. A contact with under a fifth of the density of the densest one between the same elements is left out, as is one whose line dips twice. Along each pair's straight line the density of all electrons was interpolated, and its least value found. That lies close to the bond critical point of an unbent bond. It is low where closed shells touch, and higher where electrons are shared. Its place divides the distance into two radii.

| Pair | Distance (Å) | In the cell | Least density (e/Å³) | First radius (Å) | Second radius (Å) |
| --- | --- | --- | --- | --- | --- |
| Y6–Al6 | 3.053 | 2 | 0.158 | 1.50 | 1.56 |
| Y19–Al2 | 3.072 | 1 | 0.155 | 1.51 | 1.57 |
| Y19–Al2 | 3.075 | 1 | 0.154 | 1.51 | 1.57 |
| Y25–Al8 | 3.083 | 1 | 0.150 | 1.51 | 1.57 |
| Y25–Al8 | 3.084 | 1 | 0.149 | 1.51 | 1.57 |
| Y7–Al2 | 3.089 | 1 | 0.153 | 1.51 | 1.58 |
| Y5–Al2 | 3.092 | 1 | 0.152 | 1.52 | 1.58 |
| Y7–Al2 | 3.093 | 1 | 0.152 | 1.52 | 1.58 |
| Y20–Al6 | 3.093 | 2 | 0.152 | 1.52 | 1.58 |
| Y13–Al4 | 3.095 | 1 | 0.148 | 1.52 | 1.58 |
| Y5–Al2 | 3.096 | 1 | 0.152 | 1.52 | 1.58 |
| Y13–Al4 | 3.096 | 1 | 0.148 | 1.52 | 1.58 |
| Y14–Al8 | 3.099 | 1 | 0.152 | 1.52 | 1.58 |
| Y14–Al8 | 3.103 | 1 | 0.151 | 1.52 | 1.58 |
| Y1–Al4 | 3.104 | 1 | 0.147 | 1.52 | 1.58 |
| Y18–Al6 | 3.104 | 2 | 0.150 | 1.52 | 1.58 |
| Y1–Al4 | 3.106 | 1 | 0.147 | 1.52 | 1.58 |
| Y4–Al5 | 3.111 | 2 | 0.145 | 1.52 | 1.59 |
| Y17–Al1 | 3.111 | 2 | 0.145 | 1.52 | 1.59 |
| Y16–Al5 | 3.113 | 1 | 0.146 | 1.53 | 1.59 |
| Y20–Al7 | 3.113 | 1 | 0.145 | 1.49 | 1.62 |
| Y20–Al7 | 3.114 | 1 | 0.144 | 1.49 | 1.62 |
| Y9–Al7 | 3.115 | 1 | 0.145 | 1.53 | 1.59 |
| Y16–Al5 | 3.115 | 1 | 0.145 | 1.53 | 1.59 |
| Y3–Al1 | 3.116 | 1 | 0.145 | 1.53 | 1.59 |
| Y23–Al7 | 3.117 | 2 | 0.152 | 1.50 | 1.62 |
| Y3–Al1 | 3.118 | 1 | 0.145 | 1.53 | 1.59 |
| Y22–Al3 | 3.118 | 1 | 0.144 | 1.50 | 1.62 |
| Y22–Al3 | 3.120 | 1 | 0.143 | 1.50 | 1.62 |
| Y9–Al7 | 3.122 | 1 | 0.144 | 1.50 | 1.62 |
| Y21–Al7 | 3.126 | 1 | 0.144 | 1.53 | 1.59 |
| Y11–Al3 | 3.129 | 1 | 0.148 | 1.50 | 1.63 |
| Y11–Al3 | 3.132 | 1 | 0.148 | 1.50 | 1.63 |
| Y21–Al7 | 3.132 | 1 | 0.143 | 1.50 | 1.63 |
| Y8–Al3 | 3.133 | 1 | 0.146 | 1.50 | 1.63 |
| Y7–Al3 | 3.136 | 1 | 0.142 | 1.51 | 1.63 |
| Y7–Al3 | 3.137 | 1 | 0.142 | 1.51 | 1.63 |
| Y8–Al3 | 3.139 | 1 | 0.145 | 1.51 | 1.63 |
| Y15–Al5 | 3.163 | 1 | 0.137 | 1.52 | 1.64 |
| Y15–Al5 | 3.166 | 1 | 0.137 | 1.52 | 1.65 |
| Y2–Al1 | 3.167 | 1 | 0.137 | 1.52 | 1.65 |
| Y15–Al4 | 3.167 | 1 | 0.136 | 1.52 | 1.65 |
| Y15–Al4 | 3.169 | 1 | 0.136 | 1.52 | 1.65 |
| Y2–Al1 | 3.170 | 1 | 0.137 | 1.52 | 1.65 |
| Y24–Al4 | 3.171 | 1 | 0.149 | 1.52 | 1.65 |
| Y24–Al4 | 3.173 | 1 | 0.149 | 1.52 | 1.65 |
| Y5–Al1 | 3.184 | 1 | 0.139 | 1.53 | 1.66 |
| Y5–Al1 | 3.186 | 1 | 0.138 | 1.53 | 1.66 |
| Y18–Al5 | 3.186 | 1 | 0.139 | 1.53 | 1.66 |
| Y18–Al5 | 3.187 | 1 | 0.139 | 1.53 | 1.66 |
| Y2–Al8 | 3.193 | 1 | 0.133 | 1.53 | 1.66 |
| Y2–Al8 | 3.194 | 1 | 0.133 | 1.53 | 1.66 |
| Y12–Al8 | 3.208 | 1 | 0.142 | 1.54 | 1.67 |
| Y12–Al8 | 3.211 | 1 | 0.142 | 1.54 | 1.67 |
| Y22–Al6 | 3.270 | 1 | 0.150 | 1.54 | 1.73 |
| Y17–Al6 | 3.288 | 1 | 0.145 | 1.51 | 1.78 |
| Y4–Al2 | 3.308 | 1 | 0.144 | 1.52 | 1.79 |
| Y9–Al2 | 3.320 | 1 | 0.144 | 1.53 | 1.79 |
| Y16–Y25 | 3.340 | 1 | 0.099 | 1.67 | 1.67 |
| Y16–Y25 | 3.342 | 1 | 0.099 | 1.67 | 1.67 |
| Y13–Y3 | 3.349 | 1 | 0.099 | 1.67 | 1.67 |
| Y13–Y3 | 3.351 | 1 | 0.099 | 1.68 | 1.68 |
| Y1–Y25 | 3.361 | 1 | 0.097 | 1.68 | 1.68 |
| Y13–Y14 | 3.361 | 1 | 0.099 | 1.68 | 1.68 |
| Y1–Y25 | 3.364 | 1 | 0.097 | 1.68 | 1.68 |
| Y13–Y14 | 3.365 | 1 | 0.099 | 1.68 | 1.68 |
| Y1–Y24 | 3.379 | 1 | 0.101 | 1.72 | 1.66 |
| Y21–Y23 | 3.416 | 1 | 0.100 | 1.71 | 1.71 |
| Y1–Y10 | 3.419 | 1 | 0.098 | 1.71 | 1.71 |
| Y1–Y10 | 3.421 | 1 | 0.098 | 1.71 | 1.71 |
| Y13–Y24 | 3.423 | 1 | 0.099 | 1.75 | 1.68 |
| Y3–Y5 | 3.424 | 1 | 0.104 | 1.71 | 1.71 |
| Y16–Y18 | 3.427 | 1 | 0.103 | 1.71 | 1.71 |
| Y21–Y26 | 3.428 | 1 | 0.099 | 1.71 | 1.71 |
| Y21–Y26 | 3.443 | 1 | 0.098 | 1.72 | 1.72 |
| Y8–Y9 | 3.456 | 1 | 0.099 | 1.73 | 1.73 |
| Y7–Y8 | 3.457 | 1 | 0.111 | 1.73 | 1.73 |
| Y16–Y17 | 3.458 | 2 | 0.097 | 1.73 | 1.73 |
| Y12–Y25 | 3.464 | 1 | 0.100 | 1.70 | 1.77 |
| Y8–Y9 | 3.466 | 1 | 0.099 | 1.73 | 1.73 |
| Y17–Y5 | 3.470 | 1 | 0.092 | 1.74 | 1.74 |
| Y21–Y22 | 3.472 | 1 | 0.094 | 1.74 | 1.74 |
| Y3–Y4 | 3.478 | 1 | 0.097 | 1.74 | 1.74 |
| Y3–Y4 | 3.480 | 1 | 0.097 | 1.74 | 1.74 |
| Y21–Y22 | 3.480 | 1 | 0.094 | 1.74 | 1.74 |
| Y18–Y4 | 3.482 | 1 | 0.091 | 1.71 | 1.78 |
| Y12–Y14 | 3.493 | 1 | 0.089 | 1.75 | 1.75 |
| Y20–Y21 | 3.526 | 1 | 0.106 | 1.76 | 1.76 |
| Y22–Y7 | 3.537 | 1 | 0.091 | 1.77 | 1.77 |
| Y23–Y9 | 3.542 | 1 | 0.095 | 1.77 | 1.77 |
| Y11–Y8 | 3.554 | 1 | 0.088 | 1.78 | 1.78 |
| Y19–Y20 | 3.561 | 1 | 0.090 | 1.74 | 1.82 |
| Y19–Y20 | 3.562 | 1 | 0.090 | 1.75 | 1.82 |
| Y20–Y9 | 3.567 | 1 | 0.092 | 1.78 | 1.78 |
| Y6–Y7 | 3.576 | 1 | 0.088 | 1.75 | 1.82 |
| Y6–Y7 | 3.578 | 1 | 0.088 | 1.75 | 1.82 |
| Y11–Y22 | 3.582 | 1 | 0.099 | 1.79 | 1.79 |
| Y5–Y6 | 3.591 | 1 | 0.091 | 1.83 | 1.76 |
| Y7–Y9 | 3.593 | 1 | 0.093 | 1.80 | 1.80 |
| Y5–Y6 | 3.595 | 1 | 0.091 | 1.83 | 1.76 |
| Y7–Y9 | 3.596 | 1 | 0.092 | 1.80 | 1.80 |
| Y20–Y22 | 3.608 | 2 | 0.091 | 1.80 | 1.80 |
| Y15–Y16 | 3.613 | 1 | 0.095 | 1.77 | 1.84 |
| Y18–Y19 | 3.613 | 1 | 0.092 | 1.84 | 1.77 |
| Y18–Y19 | 3.616 | 1 | 0.091 | 1.84 | 1.77 |
| Y4–Y5 | 3.618 | 1 | 0.092 | 1.77 | 1.85 |
| Y4–Y5 | 3.620 | 1 | 0.092 | 1.77 | 1.85 |
| Y11–Y21 | 3.633 | 1 | 0.097 | 1.85 | 1.78 |
| Y2–Y3 | 3.640 | 1 | 0.091 | 1.78 | 1.86 |
| Y11–Y21 | 3.640 | 1 | 0.097 | 1.86 | 1.78 |
| Y14–Y2 | 3.640 | 1 | 0.097 | 1.86 | 1.78 |
| Y2–Y25 | 3.648 | 1 | 0.096 | 1.79 | 1.86 |
| Y19–Y4 | 3.649 | 1 | 0.085 | 1.82 | 1.82 |
| Y19–Y4 | 3.652 | 1 | 0.084 | 1.83 | 1.83 |
| Y17–Y18 | 3.653 | 1 | 0.091 | 1.79 | 1.86 |
| Y1–Y15 | 3.655 | 1 | 0.095 | 1.86 | 1.79 |
| Y17–Y18 | 3.656 | 1 | 0.091 | 1.79 | 1.86 |
| Y17–Y6 | 3.659 | 1 | 0.085 | 1.83 | 1.83 |
| Y17–Y6 | 3.662 | 1 | 0.085 | 1.83 | 1.83 |
| Y19–Y9 | 3.674 | 1 | 0.083 | 1.84 | 1.84 |
| Y19–Y9 | 3.677 | 1 | 0.082 | 1.84 | 1.84 |
| Y15–Y3 | 3.679 | 1 | 0.092 | 1.84 | 1.84 |
| Y1–Y12 | 3.680 | 1 | 0.101 | 1.80 | 1.88 |
| Y15–Y3 | 3.680 | 1 | 0.092 | 1.84 | 1.84 |
| Y1–Y12 | 3.681 | 1 | 0.100 | 1.80 | 1.88 |
| Y22–Y6 | 3.683 | 1 | 0.084 | 1.84 | 1.84 |
| Y22–Y6 | 3.684 | 1 | 0.084 | 1.84 | 1.84 |
| Y17–Y2 | 3.693 | 1 | 0.089 | 1.88 | 1.81 |
| Y16–Y2 | 3.695 | 1 | 0.093 | 1.85 | 1.85 |
| Y16–Y2 | 3.696 | 1 | 0.093 | 1.85 | 1.85 |
| Y13–Y15 | 3.697 | 1 | 0.095 | 1.89 | 1.81 |
| Y15–Y4 | 3.698 | 1 | 0.089 | 1.85 | 1.85 |
| Y23–Y26 | 3.701 | 1 | 0.099 | 1.85 | 1.85 |
| Y15–Y25 | 3.703 | 1 | 0.094 | 1.85 | 1.85 |
| Y15–Y25 | 3.704 | 1 | 0.094 | 1.85 | 1.85 |
| Y13–Y2 | 3.720 | 1 | 0.093 | 1.86 | 1.86 |
| Y13–Y2 | 3.721 | 1 | 0.093 | 1.86 | 1.86 |
| Y23–Y26 | 3.721 | 1 | 0.099 | 1.86 | 1.86 |
| Y23–Y8 | 3.724 | 1 | 0.094 | 1.90 | 1.82 |
| Y10–Y12 | 3.736 | 1 | 0.090 | 1.94 | 1.79 |
| Y23–Y8 | 3.738 | 1 | 0.094 | 1.91 | 1.83 |
| Y10–Y24 | 3.760 | 2 | 0.100 | 1.88 | 1.88 |
| Y1–Y1 | 3.773 | 1 | 0.106 | 1.89 | 1.89 |
| Y2–Y2 | 3.773 | 1 | 0.077 | 1.89 | 1.89 |
| Y3–Y3 | 3.773 | 1 | 0.103 | 1.89 | 1.89 |
| Y4–Y4 | 3.773 | 1 | 0.095 | 1.89 | 1.89 |
| Y5–Y5 | 3.773 | 1 | 0.087 | 1.89 | 1.89 |
| Y6–Y6 | 3.773 | 1 | 0.108 | 1.89 | 1.89 |
| Y7–Y7 | 3.773 | 1 | 0.091 | 1.89 | 1.89 |
| Y8–Y8 | 3.773 | 1 | 0.095 | 1.89 | 1.89 |
| Y9–Y9 | 3.773 | 1 | 0.095 | 1.89 | 1.89 |
| Y10–Y10 | 3.773 | 1 | 0.092 | 1.89 | 1.89 |
| Y11–Y11 | 3.773 | 1 | 0.077 | 1.89 | 1.89 |
| Y12–Y12 | 3.773 | 1 | 0.069 | 1.89 | 1.89 |
| Y13–Y13 | 3.773 | 1 | 0.108 | 1.89 | 1.89 |
| Y14–Y14 | 3.773 | 1 | 0.098 | 1.89 | 1.89 |
| Y15–Y15 | 3.773 | 1 | 0.079 | 1.89 | 1.89 |
| Y16–Y16 | 3.773 | 1 | 0.105 | 1.89 | 1.89 |
| Y17–Y17 | 3.773 | 1 | 0.095 | 1.89 | 1.89 |
| Y18–Y18 | 3.773 | 1 | 0.084 | 1.89 | 1.89 |
| Y19–Y19 | 3.773 | 1 | 0.107 | 1.89 | 1.89 |
| Y20–Y20 | 3.773 | 1 | 0.093 | 1.89 | 1.89 |
| Y21–Y21 | 3.773 | 1 | 0.102 | 1.89 | 1.89 |
| Y22–Y22 | 3.773 | 1 | 0.094 | 1.89 | 1.89 |
| Y23–Y23 | 3.773 | 1 | 0.076 | 1.89 | 1.89 |
| Y24–Y24 | 3.773 | 1 | 0.070 | 1.89 | 1.89 |
| Y25–Y25 | 3.773 | 1 | 0.109 | 1.89 | 1.89 |
| Y26–Y26 | 3.773 | 1 | 0.093 | 1.89 | 1.89 |
| Y14–Y24 | 3.800 | 1 | 0.094 | 1.86 | 1.94 |
| Y14–Y24 | 3.804 | 1 | 0.094 | 1.86 | 1.94 |
| Y18–Y20 | 3.828 | 1 | 0.084 | 1.91 | 1.91 |
| Y11–Y26 | 3.834 | 1 | 0.090 | 1.84 | 1.99 |
| Y5–Y7 | 3.940 | 1 | 0.085 | 1.97 | 1.97 |
| Sr3–Y8 | 3.682 | 1 | 0.068 | 1.77 | 1.91 |
| Sr5–Y14 | 3.714 | 1 | 0.067 | 1.78 | 1.93 |
| Sr5–Y14 | 3.730 | 1 | 0.067 | 1.79 | 1.94 |
| Sr3–Y8 | 3.738 | 1 | 0.067 | 1.79 | 1.94 |
| Sr6–Y24 | 3.816 | 1 | 0.057 | 1.87 | 1.95 |
| Sr4–Y23 | 3.888 | 1 | 0.057 | 1.87 | 2.02 |
| Sr6–Y10 | 3.912 | 1 | 0.064 | 1.84 | 2.07 |
| Sr6–Y10 | 3.920 | 1 | 0.064 | 1.84 | 2.08 |
| Sr4–Y26 | 3.922 | 1 | 0.059 | 1.84 | 2.08 |
| Sr1–Y26 | 3.953 | 1 | 0.058 | 1.86 | 2.10 |
| Sr1–Y26 | 3.984 | 1 | 0.058 | 1.83 | 2.15 |
| Sr2–Y10 | 3.987 | 1 | 0.053 | 1.87 | 2.11 |
| Sr4–Y26 | 4.002 | 1 | 0.060 | 1.84 | 2.16 |
| Sr3–Y23 | 4.007 | 1 | 0.061 | 1.84 | 2.16 |
| Sr5–Y24 | 4.007 | 1 | 0.058 | 1.88 | 2.12 |
| Sr2–Y10 | 4.012 | 1 | 0.054 | 1.85 | 2.17 |
| Sr3–Y11 | 4.043 | 1 | 0.067 | 1.82 | 2.22 |
| Sr1–Y11 | 4.051 | 1 | 0.058 | 1.86 | 2.19 |
| Sr5–Y12 | 4.069 | 1 | 0.068 | 1.83 | 2.24 |
| Sr5–Y12 | 4.089 | 1 | 0.068 | 1.84 | 2.25 |
| Sr1–Y11 | 4.100 | 1 | 0.059 | 1.84 | 2.25 |
| Sr3–Y11 | 4.101 | 1 | 0.066 | 1.85 | 2.26 |
| Sr2–Y12 | 4.195 | 1 | 0.058 | 1.89 | 2.31 |
| Sr2–Y12 | 4.221 | 1 | 0.058 | 1.86 | 2.36 |
| Sr6–Y26 | 4.295 | 1 | 0.058 | 1.89 | 2.41 |
| Sr1–Sr1 | 3.773 | 1 | 0.050 | 1.89 | 1.89 |
| Sr2–Sr2 | 3.773 | 1 | 0.049 | 1.89 | 1.89 |
| Sr3–Sr3 | 3.773 | 1 | 0.048 | 1.89 | 1.89 |
| Sr4–Sr4 | 3.773 | 1 | 0.046 | 1.89 | 1.89 |
| Sr5–Sr5 | 3.773 | 1 | 0.048 | 1.89 | 1.89 |
| Sr6–Sr6 | 3.773 | 1 | 0.045 | 1.89 | 1.89 |
| Sr3–Sr4 | 3.817 | 1 | 0.037 | 1.91 | 1.91 |
| Sr1–Sr3 | 3.824 | 1 | 0.044 | 1.91 | 1.91 |
| Sr2–Sr5 | 3.883 | 1 | 0.037 | 1.94 | 1.94 |
| Sr5–Sr6 | 3.886 | 1 | 0.040 | 1.94 | 1.94 |
| Sr1–Sr6 | 3.975 | 1 | 0.047 | 1.99 | 1.99 |
| Sr1–Sr6 | 4.003 | 1 | 0.048 | 2.00 | 2.00 |
| Sr4–Sr6 | 4.188 | 1 | 0.049 | 2.14 | 2.05 |
| Sr4–Sr6 | 4.207 | 1 | 0.049 | 2.15 | 2.06 |
| Sr1–Sr2 | 4.265 | 1 | 0.044 | 2.05 | 2.22 |
| Sr1–Sr2 | 4.271 | 1 | 0.044 | 2.05 | 2.22 |
| Sr4–Sr5 | 4.302 | 1 | 0.047 | 2.19 | 2.11 |
| Sr4–Sr5 | 4.313 | 1 | 0.047 | 2.20 | 2.11 |
| Sr2–Sr3 | 4.369 | 1 | 0.044 | 2.10 | 2.27 |
| Sr2–Sr3 | 4.462 | 1 | 0.044 | 2.14 | 2.32 |

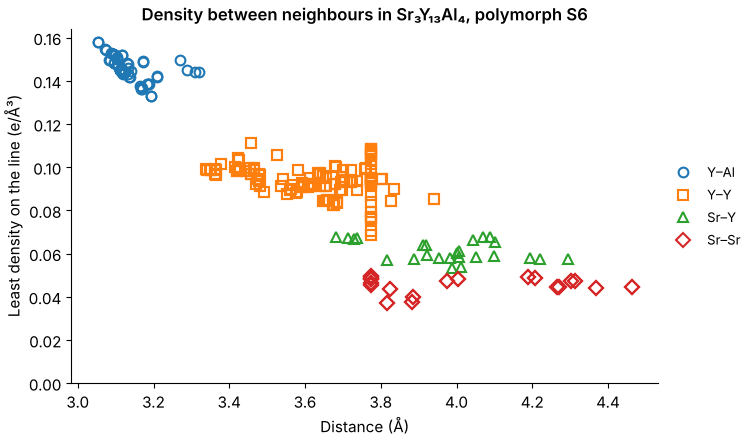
The least electron density on the straight line between each pair of neighbours, against their distance.

This is the density in e/Å³ along the densest contact of each pair of elements, against the share of the way from the first atom to the second.

| Share | Y–Al, 3.05 Å | Y–Y, 3.46 Å | Sr–Y, 4.07 Å | Sr–Sr, 3.77 Å |
| --- | --- | --- | --- | --- |
| 0.15 | 6.81 | 4.83 | 3.07 | 3.63 |
| 0.20 | 3.38 | 2.43 | 1.35 | 1.76 |
| 0.25 | 1.77 | 1.07 | 0.511 | 0.742 |
| 0.30 | 0.833 | 0.453 | 0.195 | 0.293 |
| 0.35 | 0.399 | 0.218 | 0.0972 | 0.127 |
| 0.40 | 0.225 | 0.139 | 0.0716 | 0.0707 |
| 0.45 | 0.168 | 0.116 | 0.0678 | 0.0535 |
| 0.50 | 0.159 | 0.111 | 0.0695 | 0.0497 |
| 0.55 | 0.169 | 0.117 | 0.0731 | 0.0535 |
| 0.60 | 0.187 | 0.141 | 0.0811 | 0.0707 |
| 0.65 | 0.209 | 0.219 | 0.105 | 0.127 |
| 0.70 | 0.237 | 0.45 | 0.192 | 0.293 |
| 0.75 | 0.329 | 1.06 | 0.491 | 0.742 |
| 0.80 | 0.846 | 2.41 | 1.39 | 1.76 |
| 0.85 | 3.77 | 4.81 | 3.39 | 3.63 |

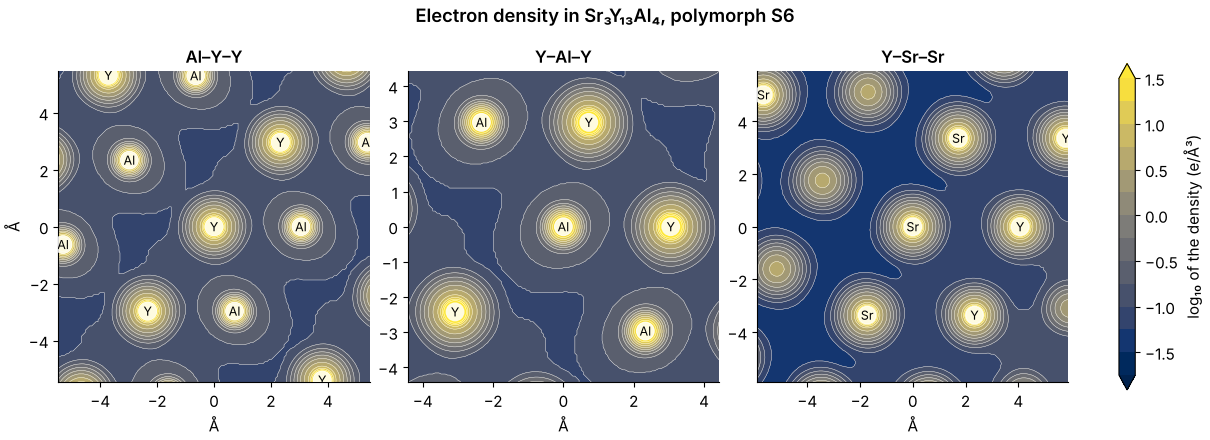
The density of all electrons in planes through Al–Y–Y, Y–Al–Y and Y–Sr–Sr, with contours a quarter of a decade apart. Atoms within 0.35 Å of a plane are labelled.

The electron localisation function, ELF, is near 1 where electrons pair, 0.5 in a uniform gas, and near 0 between closed shells. It was found from the smooth valence orbitals on a grid of 24×80×168 points, so it is only qualitative near a nucleus, and means nothing inside the cores. These are its values along the same lines.

| Share | Y–Al | Y–Y | Sr–Y | Sr–Sr |
| --- | --- | --- | --- | --- |
| 0.25 | 0.65 | 0.56 | 0.66 | 0.78 |
| 0.30 | 0.52 | 0.35 | 0.23 | 0.46 |
| 0.35 | 0.30 | 0.15 | 0.08 | 0.14 |
| 0.40 | 0.14 | 0.10 | 0.12 | 0.06 |
| 0.45 | 0.13 | 0.15 | 0.30 | 0.07 |
| 0.50 | 0.27 | 0.19 | 0.43 | 0.09 |
| 0.55 | 0.48 | 0.16 | 0.37 | 0.07 |
| 0.60 | 0.61 | 0.11 | 0.19 | 0.06 |
| 0.65 | 0.66 | 0.15 | 0.10 | 0.14 |
| 0.70 | 0.62 | 0.34 | 0.16 | 0.46 |
| 0.75 | 0.50 | 0.55 | 0.43 | 0.78 |

| Pair | Mean ELF where the density is least |
| --- | --- |
| Y–Al | 0.22 |
| Y–Y | 0.22 |
| Sr–Y | 0.21 |
| Sr–Sr | 0.20 |

Only the outer shell of Al counts in this ELF, which raises it beside that element even where a bond is ionic. A high value there doesn't show covalent bonding.

Its maxima above 0.6 that lie over 0.45 Å from every nucleus mark bonding pairs, lone pairs, or the closed outer shell of an anion or a cation. One this close to a heavy atom can lie inside its core. In a void with almost no density the function is unreliable. This is the highest beside each site.

| Nearest site | ELF | Fractional position | Distance (Å) | Next nearest | Its distance (Å) |
| --- | --- | --- | --- | --- | --- |
| Sr1 | 0.89 | 0.125 0.175 0.315 | 0.66 | Y11 | 3.52 |
| Sr2 | 0.89 | 0.542 0.325 0.190 | 0.67 | Y10 | 3.40 |
| Sr5 | 0.89 | 0.500 0.588 0.155 | 0.69 | Sr2 | 3.20 |
| Sr3 | 0.89 | 0.125 0.425 0.339 | 0.67 | Sr1 | 3.16 |
| Sr4 | 0.89 | 0.083 0.775 0.292 | 0.70 | Y26 | 3.38 |
| Sr6 | 0.89 | 0.417 0.962 0.220 | 0.70 | Sr1 | 3.32 |
| Y10 | 0.84 | 0.500 0.050 0.095 | 2.14 | Y1 | 2.23 |
| Y24 | 0.83 | 0.458 0.700 0.030 | 2.17 | Y14 | 2.20 |
| Y12 | 0.83 | 0.958 0.188 0.042 | 2.14 | Y1 | 2.15 |
| Al6 | 0.83 | 0.792 0.075 0.661 | 1.30 | Y18 | 2.61 |
| Y2 | 0.83 | 0.875 0.300 0.869 | 2.12 | Y16 | 2.17 |
| Y8 | 0.83 | 0.167 0.638 0.458 | 2.11 | Y23 | 2.19 |
| Y23 | 0.83 | 0.125 0.925 0.393 | 2.14 | Y26 | 2.15 |
| Al2 | 0.83 | 0.292 0.562 0.655 | 1.35 | Y6 | 2.45 |
| Y11 | 0.83 | 0.667 0.112 0.440 | 2.13 | Y21 | 2.15 |
| Y13 | 0.82 | 0.917 0.638 0.935 | 2.12 | Y2 | 2.17 |
| Al1 | 0.82 | 0.375 0.438 0.827 | 1.23 | Y2 | 2.62 |
| Al5 | 0.82 | 0.875 0.938 0.827 | 1.23 | Y15 | 2.60 |
| Al4 | 0.82 | 0.917 0.012 0.964 | 1.34 | Y1 | 2.63 |
| Al8 | 0.82 | 0.417 0.362 0.935 | 1.34 | Y2 | 2.62 |
| Y15 | 0.81 | 0.417 0.138 0.929 | 2.12 | Y25 | 2.13 |
| Y9 | 0.81 | 0.708 0.650 0.542 | 2.14 | Y7 | 2.17 |
| Al7 | 0.81 | 0.708 0.888 0.554 | 1.31 | Y20 | 2.57 |
| Al3 | 0.81 | 0.208 0.288 0.488 | 1.33 | Y11 | 2.55 |
| Y5 | 0.78 | 0.833 0.738 0.774 | 2.07 | Y3 | 2.13 |
| Y20 | 0.77 | 0.208 0.138 0.542 | 2.08 | Y21 | 2.18 |
| Y16 | 0.77 | 0.333 0.250 0.774 | 2.15 | Y17 | 2.18 |
| Y19 | 0.74 | 0.292 0.950 0.661 | 2.11 | Y18 | 2.27 |
| Y6 | 0.74 | 0.292 0.412 0.661 | 0.54 | Y5 | 3.18 |
| Y4 | 0.74 | 0.333 0.800 0.756 | 0.46 | Al2 | 2.91 |
| Y17 | 0.73 | 0.833 0.300 0.756 | 0.48 | Al6 | 2.87 |
| Y7 | 0.73 | 0.625 0.512 0.577 | 0.48 | Al3 | 2.70 |
| Y18 | 0.73 | 0.208 0.075 0.738 | 0.50 | Al5 | 2.71 |
| Y22 | 0.73 | 0.708 0.212 0.560 | 0.49 | Al6 | 2.85 |

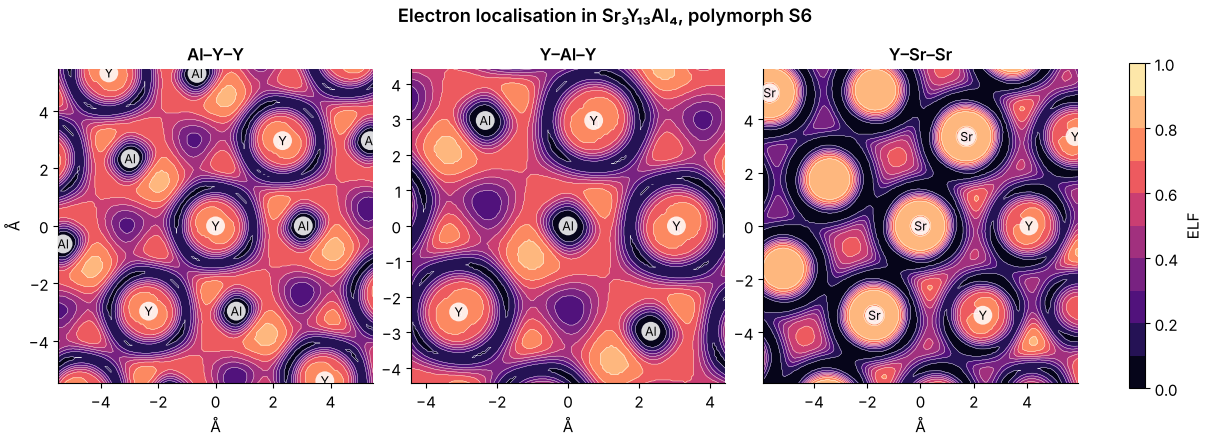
The electron localisation function of the valence electrons in planes through Al–Y–Y, Y–Al–Y and Y–Sr–Sr. Atoms within 0.35 Å of a plane are labelled, and values inside their cores mean nothing. Any specks or ragged edges where the density is low are numerical noise.

VASP averages an electron's electrostatic energy in the smooth density over a small sphere round each nucleus. Between atoms of one element, a lower energy tends to bind the core electrons more tightly. It isn't a core level, which also feels exchange and correlation, and the true shape of the atom's own shells inside its sphere. So calculated core levels can split by more or less. These are VASP's values in eV, with the atoms in order of atomic number.

```
 average (electrostatic) potential at core
       1 -79.3471       2 -78.9914       3 -79.3724       4 -79.3427       5 -79.3420
       6 -79.0216       7 -79.3648       8 -79.3290       9 -63.6667      10 -63.8725
      11 -63.5947      12 -63.8559      13 -63.5943      14 -63.6868      15 -41.2745
      16 -41.5633      17 -41.3062      18 -41.4547      19 -41.3593      20 -41.5317
      21 -41.3219      22 -41.5282      23 -41.4261      24 -42.0423      25 -41.9136
      26 -41.9779      27 -41.2798      28 -41.5700      29 -41.5186      30 -41.2642
      31 -41.4456      32 -41.4076      33 -41.5440      34 -41.3315      35 -41.2785
      36 -41.5206      37 -41.8184      38 -41.9048      39 -41.3146      40 -42.0559
```

| Site | Energy at the core (eV) | Below the element's mean (eV) | Madelung potential of the Bader charges (V) |
| --- | --- | --- | --- |
| Sr1 | -63.667 | -0.05 | +7.86 |
| Sr2 | -63.873 | +0.16 | +11.42 |
| Sr3 | -63.595 | -0.12 | +4.83 |
| Sr4 | -63.856 | +0.14 | +11.16 |
| Sr5 | -63.594 | -0.12 | +9.65 |
| Sr6 | -63.687 | -0.03 | +11.04 |
| Y1 | -41.275 | -0.26 | -4.63 |
| Y2 | -41.563 | +0.03 | -12.71 |
| Y3 | -41.306 | -0.23 | -7.85 |
| Y4 | -41.455 | -0.08 | -10.93 |
| Y5 | -41.359 | -0.18 | -12.12 |
| Y6 | -41.532 | 0.00 | -12.87 |
| Y7 | -41.322 | -0.21 | -15.85 |
| Y8 | -41.528 | -0.01 | -8.22 |
| Y9 | -41.426 | -0.11 | -15.29 |
| Y10 | -42.042 | +0.51 | +10.63 |
| Y11 | -41.914 | +0.38 | -4.42 |
| Y12 | -41.978 | +0.44 | +1.84 |
| Y13 | -41.280 | -0.26 | -5.71 |
| Y14 | -41.570 | +0.03 | -2.01 |
| Y15 | -41.519 | -0.02 | -12.86 |
| Y16 | -41.264 | -0.27 | -7.18 |
| Y17 | -41.446 | -0.09 | -11.10 |
| Y18 | -41.408 | -0.13 | -12.32 |
| Y19 | -41.544 | +0.01 | -12.30 |
| Y20 | -41.331 | -0.21 | -16.30 |
| Y21 | -41.279 | -0.26 | -11.70 |
| Y22 | -41.521 | -0.02 | -17.34 |
| Y23 | -41.818 | +0.28 | -6.16 |
| Y24 | -41.905 | +0.37 | +0.25 |
| Y25 | -41.315 | -0.22 | -8.89 |
| Y26 | -42.056 | +0.52 | +4.53 |
| Al1 | -79.347 | +0.08 | +11.07 |
| Al2 | -78.991 | -0.27 | +8.85 |
| Al3 | -79.372 | +0.11 | +4.99 |
| Al4 | -79.343 | +0.08 | +10.74 |
| Al5 | -79.342 | +0.08 | +10.96 |
| Al6 | -79.022 | -0.24 | +8.36 |
| Al7 | -79.365 | +0.10 | +4.51 |
| Al8 | -79.329 | +0.07 | +11.23 |

The Madelung potentials are Ewald sums over point charges at the other nuclei. A higher one binds electrons more tightly, but it leaves out the atom's own charge and the shapes of its neighbours, so it need not follow small shifts. Their energy, E = ½ Σ qV, is -3.89 eV per atom with the Bader charges.

Maxima of the density away from the nuclei hold 0.023 electrons per atom, which are counted for no atom.

## Thermal expansion and heat capacity of polymorph S6

The phonons here are calculated in the learned interatomic potential that was used for the structure search.

A harmonic crystal doesn't expand. A real one does because its frequencies change with strain, so that straining it can lower the phonons' free energy at the cost of some elastic energy. Two routes are taken. The first expands to first order about the static structure, which gives every direction. The second finds the least of the free energy over several volumes, which also gives the bulk modulus against temperature, but it keeps the static shape of the cell at each volume. Neither includes the change of frequency that the phonons' own amplitudes bring.

### Polymorph S6

The structure (P1, 40 atoms) was taken from DFT and relaxed again in the learned potential, since phonons need a structure at rest in the forces that are used. Its volume went from 32.262 to 31.668 Å³ per atom, a change of −1.8%, and the furthest that an atom moved within the cell was 0.143 Å. The conventional cell is then a = 3.727, b = 12.506 and c = 27.749 Å, with α = 101.0°, β = 93.8° and γ = 90.0°.

The force constants come from moving each of the 40 atoms of the primitive cell by ±0.02 Å along three axes, in a supercell of 1200 atoms whose shortest repeat is 36.6 Å. On a mesh of 22×6×2 wave vectors, which avoids Γ, the frequencies reach 8.25 THz and average 3.81 THz. The lowest is 0.23 THz, so none is imaginary.

The mesh's modes are spread as follows, per atom of the crystal. Each mode is divided among the elements by their shares of its kinetic energy.

| Frequency (THz) | All | Al | Sr | Y |
| --- | --- | --- | --- | --- |
| 0.00 to 0.28 | 0.0009 | 0.0001 | 0.0002 | 0.0007 |
| 0.28 to 0.55 | 0.0059 | 0.0003 | 0.0026 | 0.0030 |
| 0.55 to 0.83 | 0.0155 | 0.0013 | 0.0055 | 0.0087 |
| 0.83 to 1.10 | 0.0481 | 0.0039 | 0.0233 | 0.0209 |
| 1.10 to 1.38 | 0.0759 | 0.0048 | 0.0368 | 0.0343 |
| 1.38 to 1.65 | 0.0805 | 0.0050 | 0.0306 | 0.0450 |
| 1.65 to 1.93 | 0.1411 | 0.0071 | 0.0547 | 0.0793 |
| 1.93 to 2.20 | 0.1564 | 0.0092 | 0.0458 | 0.1015 |
| 2.20 to 2.48 | 0.1937 | 0.0115 | 0.0351 | 0.1472 |
| 2.48 to 2.75 | 0.2148 | 0.0102 | 0.0367 | 0.1679 |
| 2.75 to 3.03 | 0.2311 | 0.0095 | 0.0402 | 0.1813 |
| 3.03 to 3.30 | 0.2134 | 0.0073 | 0.0389 | 0.1672 |
| 3.30 to 3.58 | 0.2290 | 0.0076 | 0.0319 | 0.1895 |
| 3.58 to 3.85 | 0.2278 | 0.0063 | 0.0328 | 0.1887 |
| 3.85 to 4.13 | 0.2074 | 0.0046 | 0.0270 | 0.1758 |
| 4.13 to 4.40 | 0.1879 | 0.0037 | 0.0059 | 0.1783 |
| 4.40 to 4.68 | 0.0962 | 0.0014 | 0.0016 | 0.0932 |
| 4.68 to 4.95 | 0.0538 | 0.0008 | 0.0003 | 0.0527 |
| 4.95 to 5.23 | 0.0205 | 0.0002 | 0.0001 | 0.0202 |
| 5.78 to 6.05 | 0.0159 | 0.0139 | 0.0000 | 0.0021 |
| 6.05 to 6.33 | 0.0568 | 0.0480 | 0.0000 | 0.0088 |
| 6.33 to 6.60 | 0.0750 | 0.0633 | 0.0000 | 0.0117 |
| 6.60 to 6.88 | 0.0803 | 0.0686 | 0.0000 | 0.0117 |
| 6.88 to 7.15 | 0.1718 | 0.1442 | 0.0000 | 0.0275 |
| 7.15 to 7.43 | 0.1070 | 0.0897 | 0.0000 | 0.0173 |
| 7.43 to 7.70 | 0.0455 | 0.0382 | 0.0000 | 0.0072 |
| 7.70 to 7.98 | 0.0295 | 0.0243 | 0.0000 | 0.0052 |
| 7.98 to 8.25 | 0.0182 | 0.0149 | 0.0000 | 0.0032 |

#### Heat capacity and entropy

With x = hν/kT, a mode adds k·x²eˣ/(eˣ − 1)² to the heat capacity, k[x/(eˣ − 1) − ln(1 − e⁻ˣ)] to the entropy, and hν/2 + kT ln(1 − e⁻ˣ) to the free energy. These are averaged over the mesh, and given per atom. The mean square frequency is 17.87 THz², which corresponds to a Debye temperature of (h/k)·√(5⟨ν²⟩/3) = 262 K.

| T (K) | Free energy (meV) | Energy (meV) | Entropy (k) | Cv (k) | Cv (J/(g K)) |
| --- | --- | --- | --- | --- | --- |
| 0 | 23.67 | 23.67 | 0.0000 | 0.0000 | 0.0000 |
| 30 | 23.49 | 24.14 | 0.2513 | 0.5999 | 0.0653 |
| 40 | 23.18 | 24.82 | 0.4756 | 0.9727 | 0.1060 |
| 50 | 22.66 | 25.80 | 0.7290 | 1.3019 | 0.1418 |
| 75 | 20.39 | 29.30 | 1.3793 | 1.8957 | 0.2065 |
| 100 | 16.76 | 33.80 | 1.9777 | 2.2519 | 0.2453 |
| 125 | 11.92 | 38.90 | 2.5055 | 2.4699 | 0.2690 |
| 150 | 6.01 | 44.39 | 2.9690 | 2.6088 | 0.2842 |
| 200 | −8.52 | 56.00 | 3.7437 | 2.7652 | 0.3012 |
| 250 | −26.04 | 68.11 | 4.3702 | 2.8449 | 0.3099 |
| 300 | −46.03 | 80.47 | 4.8932 | 2.8903 | 0.3148 |
| 350 | −68.10 | 92.99 | 5.3411 | 2.9186 | 0.3179 |
| 400 | −91.97 | 105.61 | 5.7321 | 2.9372 | 0.3200 |
| 450 | −117.43 | 118.29 | 6.0788 | 2.9501 | 0.3214 |
| 500 | −144.31 | 131.02 | 6.3902 | 2.9595 | 0.3224 |
| 600 | −201.77 | 156.58 | 6.9309 | 2.9717 | 0.3237 |
| 700 | −263.52 | 182.23 | 7.3896 | 2.9792 | 0.3245 |
| 800 | −328.96 | 207.92 | 7.7878 | 2.9840 | 0.3251 |
| 900 | −397.61 | 233.65 | 8.1394 | 2.9874 | 0.3254 |
| 1000 | −469.13 | 259.41 | 8.4543 | 2.9897 | 0.3257 |

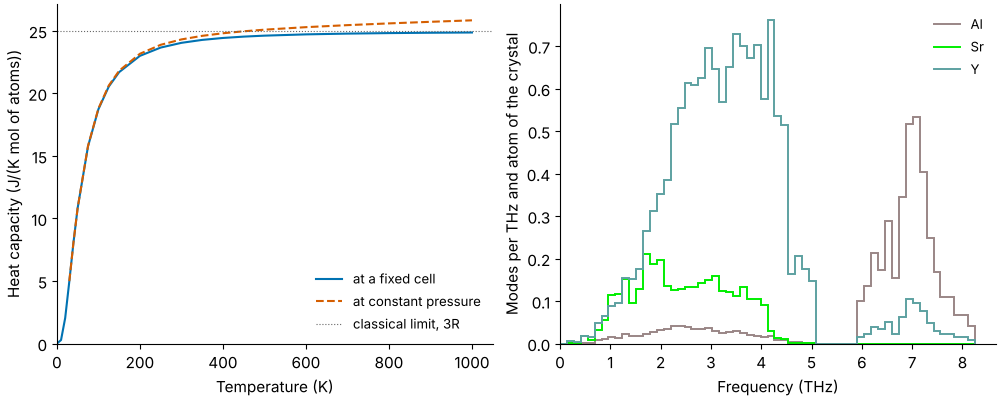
The lattice's heat capacity in S6 (left), and the density of the phonons from which it comes, divided among the elements by their shares of each mode's kinetic energy (right).

#### Stiffness

The cell was strained by ±0.6% in each of the six Voigt directions, with shears as engineering strains, and its atoms were relaxed each time. x, y and z are the Cartesian axes in which the conventional cell's unit vectors are a = (1.000, 0.000, −0.001), b = (0.000, 1.000, −0.002), c = (−0.066, −0.189, 0.980). Stresses are in GPa, and positive in tension.

| Strain | xx | yy | zz | yz | xz | xy | Energy (meV/atom) | Largest shift (Å) |
| --- | --- | --- | --- | --- | --- | --- | --- | --- |
| +xx | 0.376 | 0.150 | 0.122 | −0.002 | 0.000 | 0.000 | 0.222 | 0.019 |
| −xx | −0.392 | −0.151 | −0.125 | 0.002 | 0.000 | 0.000 | 0.229 | 0.018 |
| +yy | 0.149 | 0.397 | 0.144 | 0.005 | 0.000 | 0.000 | 0.236 | 0.019 |
| −yy | −0.153 | −0.407 | −0.149 | −0.006 | 0.000 | 0.000 | 0.239 | 0.018 |
| +zz | 0.120 | 0.145 | 0.338 | 0.001 | 0.000 | 0.000 | 0.200 | 0.027 |
| −zz | −0.128 | −0.149 | −0.357 | −0.001 | 0.000 | 0.000 | 0.207 | 0.025 |
| +yz | −0.003 | 0.004 | 0.001 | 0.127 | 0.000 | 0.000 | 0.073 | 0.019 |
| −yz | 0.001 | −0.007 | −0.001 | −0.128 | 0.000 | 0.000 | 0.076 | 0.018 |
| +xz | 0.000 | 0.000 | 0.000 | −0.001 | 0.033 | 0.019 | 0.019 | 0.106 |
| −xz | 0.000 | −0.001 | −0.001 | −0.001 | −0.033 | −0.020 | 0.019 | 0.106 |
| +xy | 0.000 | −0.001 | −0.001 | −0.001 | 0.021 | 0.186 | 0.110 | 0.057 |
| −xy | 0.000 | −0.001 | 0.000 | 0.000 | −0.020 | −0.186 | 0.108 | 0.057 |

Each column of the stiffness is the difference between two such stresses over 0.012. So C₁₁ = (0.376 − (−0.392))/0.012 = 64.0 GPa. Making the matrix symmetric and giving it the relaxed structure's symmetry changes no entry by more than 0.1 GPa.

| C (GPa) | xx | yy | zz | yz | xz | xy |
| --- | --- | --- | --- | --- | --- | --- |
| xx | 64.0 | 25.1 | 20.6 | −0.3 | 0.0 | 0.0 |
| yy | 25.1 | 67.0 | 24.5 | 0.9 | 0.0 | 0.0 |
| zz | 20.6 | 24.5 | 57.9 | 0.1 | 0.0 | 0.0 |
| yz | −0.3 | 0.9 | 0.1 | 21.3 | 0.0 | 0.0 |
| xz | 0.0 | 0.0 | 0.0 | 0.0 | 5.5 | 3.3 |
| xy | 0.0 | 0.0 | 0.0 | 0.0 | 3.3 | 31.0 |

Its least eigenvalue is 5.0 GPa, so it resists every strain. Its inverse is the compliance S, and one over the sum of S's upper left nine entries is the static bulk modulus under even pressure, 36.3 GPa.

#### Grüneisen parameters

The force constants were calculated again in each of the twelve strained cells. A mode with eigenvector e and angular frequency ω then has γᵢ = −⟨e|∂D/∂εᵢ|e⟩/(2ω²) = −∂ln ω/∂εᵢ, where D is the dynamical matrix, and its volume parameter is the mean of γ along x, y and z. The optical modes at Γ are these. Modes within 0.005 THz share their mean.

| Mode | THz | Mostly | γ xx | γ yy | γ zz | γ volume |
| --- | --- | --- | --- | --- | --- | --- |
| 4 | 0.42 | Sr 90% | −3.40 | 0.96 | −1.51 | −1.32 |
| 5 | 0.63 | Y 48% | −0.44 | 0.73 | 1.43 | 0.58 |
| 6 | 0.81 | Y 85% | 0.56 | −0.17 | 1.16 | 0.52 |
| 7 | 0.91 | Sr 59% | −1.03 | 0.68 | 1.64 | 0.43 |
| 8 | 0.93 | Sr 52% | 0.03 | 2.03 | 0.51 | 0.86 |
| 9 | 1.11 | Sr 79% | −0.82 | 0.62 | 1.50 | 0.43 |
| 10 | 1.21 | Sr 90% | −1.93 | 1.74 | 1.43 | 0.41 |
| 11 | 1.25 | Y 78% | 1.47 | −0.36 | 5.29 | 2.13 |
| 12 | 1.32 | Sr 78% | −1.14 | 0.44 | 2.37 | 0.56 |
| 13 | 1.33 | Y 61% | −1.14 | 0.44 | 2.37 | 0.56 |
| 14 | 1.48 | Sr 49% | 0.73 | 0.31 | 3.06 | 1.37 |
| 15 | 1.52 | Y 55% | 0.28 | −0.11 | 2.02 | 0.73 |
| 16 | 1.59 | Y 56% | −0.04 | 0.92 | 1.74 | 0.87 |
| 17 | 1.59 | Y 64% | −0.04 | 0.92 | 1.74 | 0.87 |
| 18 | 1.60 | Y 63% | 0.03 | 0.50 | 2.32 | 0.95 |
| 19 | 1.64 | Sr 54% | −1.17 | 1.36 | 0.71 | 0.30 |
| 20 | 1.69 | Sr 53% | 0.62 | 0.89 | 2.58 | 1.36 |
| 21 | 1.74 | Sr 54% | 0.26 | 0.55 | 2.28 | 1.03 |
| 22 | 1.87 | Y 75% | 0.01 | −0.53 | 2.47 | 0.65 |
| 23 | 1.91 | Sr 49% | 0.49 | 1.31 | 1.11 | 0.97 |
| 24 | 1.92 | Y 89% | 0.39 | 0.96 | 0.95 | 0.77 |
| 25 | 1.95 | Y 73% | −0.91 | −1.01 | 2.17 | 0.08 |
| 26 | 2.02 | Y 81% | 0.50 | −0.06 | 1.87 | 0.77 |
| 27 | 2.04 | Y 88% | 0.42 | 1.07 | 1.20 | 0.90 |
| 28 | 2.22 | Y 88% | 0.30 | 0.77 | 1.26 | 0.78 |
| 29 | 2.22 | Y 71% | 0.30 | 0.77 | 1.26 | 0.78 |
| 30 | 2.28 | Y 94% | 0.81 | 0.88 | 0.91 | 0.86 |
| 31 | 2.29 | Y 74% | −1.29 | 0.17 | 1.51 | 0.13 |
| 32 | 2.30 | Y 77% | −1.38 | −0.17 | 1.95 | 0.13 |
| 33 | 2.32 | Y 73% | 0.52 | 0.91 | 1.29 | 0.91 |
| 34 | 2.39 | Y 91% | 0.55 | 0.93 | 1.26 | 0.91 |
| 35 | 2.39 | Y 69% | 0.55 | 0.93 | 1.26 | 0.91 |
| 36 | 2.41 | Y 62% | 0.00 | 1.08 | 0.98 | 0.69 |
| 37 | 2.42 | Y 95% | 0.00 | 1.08 | 0.98 | 0.69 |
| 38 | 2.43 | Y 95% | 0.48 | 1.04 | 0.87 | 0.80 |
| 39 | 2.46 | Y 68% | −0.11 | 1.03 | 1.68 | 0.87 |
| 40 | 2.51 | Y 66% | 0.74 | 0.63 | 2.01 | 1.12 |
| 41 | 2.55 | Y 87% | 0.38 | 0.90 | 0.88 | 0.72 |
| 42 | 2.56 | Y 83% | 0.38 | 0.90 | 0.88 | 0.72 |
| 43 | 2.61 | Y 99% | 1.11 | 0.97 | 0.57 | 0.88 |
| 44 | 2.62 | Y 79% | 0.16 | 0.38 | 1.65 | 0.73 |
| 45 | 2.62 | Y 98% | 0.33 | 1.02 | 0.58 | 0.64 |
| 46 | 2.67 | Y 66% | 0.29 | 1.26 | 1.04 | 0.86 |
| 47 | 2.70 | Y 95% | 0.34 | 1.02 | 0.80 | 0.72 |
| 48 | 2.78 | Y 99% | 0.34 | 1.09 | 0.65 | 0.69 |
| 49 | 2.78 | Y 51% | 0.92 | 1.40 | 1.72 | 1.35 |
| 50 | 2.82 | Y 77% | 0.78 | 0.98 | 1.02 | 0.93 |
| 51 | 2.83 | Y 96% | 0.07 | 0.86 | 0.78 | 0.57 |
| 52 | 2.84 | Y 59% | 0.82 | 1.41 | 1.67 | 1.30 |
| 53 | 2.88 | Y 76% | 0.20 | 1.46 | 0.80 | 0.82 |
| 54 | 2.91 | Y 69% | 1.11 | 1.25 | 2.01 | 1.46 |
| 55 | 2.92 | Y 88% | 0.11 | 0.11 | 1.80 | 0.67 |
| 56 | 2.96 | Y 99% | 0.66 | 1.33 | 0.71 | 0.90 |
| 57 | 3.06 | Y 75% | 0.92 | 1.76 | 1.27 | 1.31 |
| 58 | 3.07 | Y 97% | 0.61 | 1.33 | 0.52 | 0.82 |
| 59 | 3.12 | Y 64% | 1.00 | 1.91 | 1.39 | 1.43 |
| 60 | 3.19 | Y 62% | 0.85 | 1.86 | 1.38 | 1.36 |
| 61 | 3.25 | Y 86% | 0.83 | 1.52 | 0.80 | 1.05 |
| 62 | 3.25 | Y 83% | 0.83 | 1.52 | 0.80 | 1.05 |
| 63 | 3.31 | Y 50% | 1.12 | 1.77 | 1.92 | 1.61 |
| 64 | 3.34 | Y 87% | 0.36 | 1.30 | 0.90 | 0.86 |
| 65 | 3.35 | Y 95% | 0.36 | 1.30 | 0.90 | 0.86 |
| 66 | 3.38 | Y 96% | 0.31 | 1.14 | 0.79 | 0.75 |
| 67 | 3.39 | Y 95% | 0.65 | 1.68 | 0.86 | 1.06 |
| 68 | 3.48 | Y 91% | 0.63 | 0.69 | 1.53 | 0.95 |
| 69 | 3.52 | Y 95% | 0.07 | 0.50 | 0.84 | 0.47 |
| 70 | 3.55 | Y 54% | 0.85 | 1.30 | 2.02 | 1.39 |
| 71 | 3.57 | Y 91% | 0.36 | 0.93 | 1.14 | 0.81 |
| 72 | 3.58 | Y 99% | 0.36 | 0.93 | 1.14 | 0.81 |
| 73 | 3.63 | Y 99% | 0.21 | 0.81 | 0.73 | 0.58 |
| 74 | 3.65 | Y 89% | 0.55 | 1.44 | 1.27 | 1.09 |
| 75 | 3.69 | Y 92% | 0.43 | 1.38 | 1.32 | 1.04 |
| 76 | 3.71 | Y 99% | 0.34 | 0.88 | 1.36 | 0.86 |
| 77 | 3.72 | Y 71% | 0.34 | 0.88 | 1.36 | 0.86 |
| 78 | 3.78 | Y 85% | 0.69 | 1.62 | 1.54 | 1.28 |
| 79 | 3.80 | Y 91% | 0.39 | 0.95 | 1.19 | 0.85 |
| 80 | 3.82 | Y 95% | −0.09 | 0.60 | 0.72 | 0.41 |
| 81 | 3.86 | Y 93% | 0.38 | 1.71 | 1.39 | 1.16 |
| 82 | 3.98 | Y 90% | 0.28 | 1.32 | 1.48 | 1.03 |
| 83 | 4.01 | Y 92% | 0.22 | 1.07 | 1.24 | 0.84 |
| 84 | 4.09 | Y 96% | 0.44 | 1.41 | 1.12 | 0.99 |
| 85 | 4.11 | Y 99% | 0.23 | 0.74 | 0.57 | 0.52 |
| 86 | 4.16 | Y 95% | 0.55 | 1.64 | 0.67 | 0.95 |
| 87 | 4.21 | Y 95% | 0.41 | 1.70 | 0.92 | 1.01 |
| 88 | 4.22 | Y 93% | 0.39 | 1.28 | 1.14 | 0.94 |
| 89 | 4.34 | Y 94% | 0.37 | 1.32 | 1.05 | 0.91 |
| 90 | 4.35 | Y 97% | 0.45 | 0.76 | 1.44 | 0.88 |
| 91 | 4.44 | Y 95% | 0.41 | 1.17 | 1.38 | 0.99 |
| 92 | 4.53 | Y 95% | 0.46 | 1.15 | 1.21 | 0.94 |
| 93 | 4.56 | Y 99% | 0.29 | 1.62 | 1.02 | 0.97 |
| 94 | 4.60 | Y 98% | 0.50 | 2.07 | 0.64 | 1.07 |
| 95 | 5.03 | Y 98% | −0.02 | 0.52 | 1.33 | 0.61 |
| 96 | 5.09 | Y 99% | −0.09 | 0.60 | 1.21 | 0.57 |
| 97 | 5.92 | Al 87% | 1.75 | 0.70 | 1.55 | 1.34 |
| 98 | 6.22 | Al 89% | 1.40 | 0.27 | 1.67 | 1.11 |
| 99 | 6.32 | Al 80% | 1.67 | 0.82 | 1.59 | 1.36 |
| 100 | 6.50 | Al 91% | −0.13 | 1.21 | 1.05 | 0.71 |
| 101 | 6.56 | Al 81% | 1.40 | 0.67 | 1.62 | 1.23 |
| 102 | 6.58 | Al 90% | 0.71 | 1.02 | 1.21 | 0.98 |
| 103 | 6.58 | Al 87% | 0.71 | 1.02 | 1.21 | 0.98 |
| 104 | 6.71 | Al 86% | 1.11 | 0.82 | 1.46 | 1.13 |
| 105 | 6.79 | Al 80% | 1.30 | 0.99 | 0.88 | 1.06 |
| 106 | 6.86 | Al 78% | 1.38 | 1.32 | 0.71 | 1.14 |
| 107 | 6.90 | Al 92% | 1.10 | 1.10 | 1.19 | 1.13 |
| 108 | 6.92 | Al 79% | 1.53 | 1.14 | 0.62 | 1.10 |
| 109 | 6.96 | Al 92% | 1.13 | 1.19 | 1.08 | 1.13 |
| 110 | 6.97 | Al 77% | 0.99 | 1.22 | 1.22 | 1.14 |
| 111 | 6.98 | Al 90% | 1.41 | 1.28 | 0.81 | 1.17 |
| 112 | 6.99 | Al 77% | 1.41 | 1.28 | 0.81 | 1.17 |
| 113 | 7.04 | Al 78% | 1.19 | 1.02 | 1.14 | 1.12 |
| 114 | 7.06 | Al 91% | 1.31 | 1.31 | 0.89 | 1.17 |
| 115 | 7.12 | Al 92% | 1.27 | 1.20 | 0.94 | 1.14 |
| 116 | 7.15 | Al 76% | 0.80 | 0.41 | 1.47 | 0.89 |
| 117 | 7.17 | Al 80% | 1.72 | 1.43 | 0.29 | 1.15 |
| 118 | 7.25 | Al 92% | 1.31 | 1.10 | 1.08 | 1.16 |
| 119 | 7.31 | Al 76% | 1.01 | 0.41 | 1.46 | 0.96 |
| 120 | 7.35 | Al 81% | 1.49 | 1.26 | 0.22 | 0.99 |

Over the whole mesh, with the branches numbered by frequency at each wave vector:

| Branch | Range (THz) | Mean γ | Its standard deviation | Heat capacity at 300 K (k) | Mostly |
| --- | --- | --- | --- | --- | --- |
| 1 | 0.23 to 1.06 | 1.32 | 1.71 | 0.998 | Sr 54% |
| 2 | 0.27 to 1.29 | 1.25 | 1.12 | 0.998 | Y 51% |
| 3 | 0.43 to 1.45 | 1.46 | 0.88 | 0.997 | Sr 47% |
| 4 | 0.51 to 1.53 | 1.31 | 0.73 | 0.997 | Sr 48% |
| 5 | 0.64 to 1.75 | 1.22 | 0.48 | 0.996 | Sr 49% |
| 6 | 0.71 to 1.76 | 1.15 | 0.39 | 0.995 | Y 52% |
| 7 | 0.89 to 1.81 | 1.12 | 0.36 | 0.995 | Y 52% |
| 8 | 1.02 to 1.85 | 1.18 | 0.37 | 0.995 | Y 56% |
| 9 | 1.12 to 1.90 | 1.12 | 0.40 | 0.994 | Y 56% |
| 10 | 1.18 to 1.98 | 1.18 | 0.48 | 0.994 | Y 50% |
| 11 | 1.23 to 2.00 | 1.12 | 0.37 | 0.994 | Y 52% |
| 12 | 1.27 to 2.08 | 1.03 | 0.29 | 0.993 | Y 60% |
| 13 | 1.31 to 2.17 | 1.01 | 0.30 | 0.993 | Y 60% |
| 14 | 1.38 to 2.26 | 0.94 | 0.24 | 0.992 | Y 65% |
| 15 | 1.42 to 2.30 | 0.87 | 0.20 | 0.992 | Y 69% |
| 16 | 1.51 to 2.35 | 0.85 | 0.21 | 0.992 | Y 68% |
| 17 | 1.52 to 2.37 | 0.88 | 0.16 | 0.991 | Y 69% |
| 18 | 1.56 to 2.42 | 0.80 | 0.15 | 0.991 | Y 69% |
| 19 | 1.65 to 2.47 | 0.82 | 0.16 | 0.991 | Y 70% |
| 20 | 1.69 to 2.50 | 0.81 | 0.14 | 0.990 | Y 69% |
| 21 | 1.76 to 2.54 | 0.82 | 0.13 | 0.990 | Y 70% |
| 22 | 1.82 to 2.57 | 0.79 | 0.16 | 0.989 | Y 72% |
| 23 | 1.86 to 2.58 | 0.79 | 0.12 | 0.989 | Y 73% |
| 24 | 1.91 to 2.63 | 0.77 | 0.16 | 0.989 | Y 73% |
| 25 | 1.94 to 2.66 | 0.81 | 0.14 | 0.988 | Y 72% |
| 26 | 2.01 to 2.68 | 0.82 | 0.13 | 0.988 | Y 74% |
| 27 | 2.04 to 2.72 | 0.78 | 0.13 | 0.988 | Y 74% |
| 28 | 2.05 to 2.75 | 0.78 | 0.13 | 0.987 | Y 75% |
| 29 | 2.13 to 2.78 | 0.76 | 0.13 | 0.987 | Y 78% |
| 30 | 2.18 to 2.78 | 0.81 | 0.13 | 0.987 | Y 74% |
| 31 | 2.22 to 2.81 | 0.80 | 0.17 | 0.986 | Y 76% |
| 32 | 2.24 to 2.84 | 0.78 | 0.16 | 0.986 | Y 77% |
| 33 | 2.28 to 2.87 | 0.81 | 0.12 | 0.986 | Y 76% |
| 34 | 2.30 to 2.90 | 0.80 | 0.12 | 0.985 | Y 77% |
| 35 | 2.32 to 2.94 | 0.80 | 0.09 | 0.985 | Y 79% |
| 36 | 2.39 to 2.95 | 0.82 | 0.11 | 0.985 | Y 77% |
| 37 | 2.40 to 2.98 | 0.83 | 0.10 | 0.984 | Y 76% |
| 38 | 2.43 to 3.00 | 0.80 | 0.09 | 0.984 | Y 77% |
| 39 | 2.46 to 3.02 | 0.83 | 0.10 | 0.984 | Y 77% |
| 40 | 2.49 to 3.06 | 0.86 | 0.09 | 0.983 | Y 78% |
| 41 | 2.52 to 3.09 | 0.89 | 0.10 | 0.983 | Y 75% |
| 42 | 2.54 to 3.11 | 0.90 | 0.10 | 0.983 | Y 77% |
| 43 | 2.56 to 3.13 | 0.91 | 0.10 | 0.982 | Y 79% |
| 44 | 2.60 to 3.17 | 0.90 | 0.10 | 0.982 | Y 77% |
| 45 | 2.63 to 3.21 | 0.92 | 0.09 | 0.981 | Y 78% |
| 46 | 2.68 to 3.25 | 0.91 | 0.09 | 0.981 | Y 78% |
| 47 | 2.71 to 3.29 | 0.96 | 0.08 | 0.981 | Y 79% |
| 48 | 2.72 to 3.34 | 0.93 | 0.08 | 0.980 | Y 80% |
| 49 | 2.77 to 3.37 | 0.95 | 0.08 | 0.980 | Y 79% |
| 50 | 2.78 to 3.43 | 0.96 | 0.09 | 0.979 | Y 77% |
| 51 | 2.81 to 3.45 | 0.97 | 0.11 | 0.979 | Y 78% |
| 52 | 2.86 to 3.48 | 0.99 | 0.09 | 0.979 | Y 78% |
| 53 | 2.90 to 3.50 | 1.02 | 0.08 | 0.978 | Y 79% |
| 54 | 2.93 to 3.54 | 1.05 | 0.10 | 0.978 | Y 80% |
| 55 | 2.96 to 3.56 | 1.02 | 0.10 | 0.977 | Y 81% |
| 56 | 2.98 to 3.61 | 1.05 | 0.09 | 0.977 | Y 80% |
| 57 | 3.02 to 3.64 | 1.04 | 0.09 | 0.977 | Y 81% |
| 58 | 3.04 to 3.65 | 1.06 | 0.10 | 0.976 | Y 80% |
| 59 | 3.07 to 3.69 | 1.06 | 0.09 | 0.976 | Y 78% |
| 60 | 3.10 to 3.71 | 1.05 | 0.09 | 0.976 | Y 81% |
| 61 | 3.14 to 3.73 | 1.06 | 0.08 | 0.975 | Y 80% |
| 62 | 3.18 to 3.74 | 1.07 | 0.10 | 0.975 | Y 82% |
| 63 | 3.26 to 3.78 | 1.05 | 0.10 | 0.974 | Y 82% |
| 64 | 3.28 to 3.82 | 1.06 | 0.08 | 0.974 | Y 80% |
| 65 | 3.33 to 3.84 | 1.00 | 0.11 | 0.973 | Y 82% |
| 66 | 3.36 to 3.85 | 1.02 | 0.10 | 0.973 | Y 84% |
| 67 | 3.40 to 3.87 | 1.04 | 0.08 | 0.972 | Y 80% |
| 68 | 3.45 to 3.91 | 1.04 | 0.09 | 0.972 | Y 81% |
| 69 | 3.48 to 3.95 | 1.05 | 0.13 | 0.971 | Y 80% |
| 70 | 3.52 to 3.97 | 1.06 | 0.09 | 0.971 | Y 80% |
| 71 | 3.56 to 3.99 | 1.03 | 0.11 | 0.971 | Y 80% |
| 72 | 3.59 to 4.00 | 1.09 | 0.10 | 0.970 | Y 77% |
| 73 | 3.61 to 4.04 | 1.05 | 0.12 | 0.970 | Y 82% |
| 74 | 3.66 to 4.05 | 1.07 | 0.11 | 0.969 | Y 82% |
| 75 | 3.68 to 4.07 | 1.05 | 0.13 | 0.969 | Y 85% |
| 76 | 3.71 to 4.09 | 1.07 | 0.09 | 0.968 | Y 84% |
| 77 | 3.73 to 4.11 | 1.06 | 0.09 | 0.968 | Y 89% |
| 78 | 3.77 to 4.13 | 1.02 | 0.10 | 0.967 | Y 87% |
| 79 | 3.80 to 4.15 | 1.03 | 0.11 | 0.967 | Y 92% |
| 80 | 3.82 to 4.16 | 1.00 | 0.13 | 0.966 | Y 93% |
| 81 | 3.89 to 4.21 | 0.99 | 0.07 | 0.966 | Y 91% |
| 82 | 3.94 to 4.26 | 0.99 | 0.06 | 0.965 | Y 95% |
| 83 | 4.02 to 4.29 | 0.97 | 0.08 | 0.964 | Y 95% |
| 84 | 4.09 to 4.32 | 0.99 | 0.07 | 0.963 | Y 95% |
| 85 | 4.13 to 4.35 | 0.98 | 0.08 | 0.963 | Y 95% |
| 86 | 4.16 to 4.37 | 0.98 | 0.07 | 0.962 | Y 96% |
| 87 | 4.20 to 4.40 | 1.02 | 0.07 | 0.962 | Y 96% |
| 88 | 4.22 to 4.43 | 1.00 | 0.06 | 0.961 | Y 96% |
| 89 | 4.26 to 4.47 | 1.00 | 0.08 | 0.961 | Y 97% |
| 90 | 4.31 to 4.50 | 0.99 | 0.07 | 0.960 | Y 97% |
| 91 | 4.40 to 4.53 | 0.95 | 0.03 | 0.959 | Y 96% |
| 92 | 4.46 to 4.55 | 0.91 | 0.06 | 0.958 | Y 97% |
| 93 | 4.49 to 4.74 | 0.86 | 0.06 | 0.955 | Y 97% |
| 94 | 4.55 to 4.80 | 0.80 | 0.07 | 0.954 | Y 98% |
| 95 | 4.79 to 5.05 | 0.69 | 0.12 | 0.950 | Y 98% |
| 96 | 4.84 to 5.09 | 0.67 | 0.13 | 0.949 | Y 99% |
| 97 | 5.92 to 6.07 | 1.31 | 0.05 | 0.926 | Al 88% |
| 98 | 6.11 to 6.23 | 1.10 | 0.09 | 0.922 | Al 83% |
| 99 | 6.21 to 6.33 | 1.13 | 0.11 | 0.920 | Al 84% |
| 100 | 6.37 to 6.50 | 1.09 | 0.15 | 0.916 | Al 85% |
| 101 | 6.46 to 6.56 | 1.19 | 0.10 | 0.915 | Al 84% |
| 102 | 6.55 to 6.64 | 1.11 | 0.12 | 0.912 | Al 85% |
| 103 | 6.59 to 6.76 | 1.17 | 0.06 | 0.909 | Al 89% |
| 104 | 6.71 to 6.78 | 1.15 | 0.04 | 0.908 | Al 87% |
| 105 | 6.79 to 6.92 | 1.17 | 0.08 | 0.906 | Al 82% |
| 106 | 6.84 to 6.93 | 1.13 | 0.03 | 0.905 | Al 82% |
| 107 | 6.91 to 6.98 | 1.03 | 0.07 | 0.903 | Al 84% |
| 108 | 6.92 to 7.04 | 1.03 | 0.03 | 0.902 | Al 83% |
| 109 | 6.96 to 7.06 | 1.15 | 0.02 | 0.901 | Al 83% |
| 110 | 6.96 to 7.12 | 1.08 | 0.09 | 0.900 | Al 84% |
| 111 | 6.98 to 7.15 | 1.03 | 0.11 | 0.899 | Al 84% |
| 112 | 6.99 to 7.28 | 1.13 | 0.09 | 0.897 | Al 86% |
| 113 | 7.04 to 7.33 | 1.02 | 0.10 | 0.896 | Al 84% |
| 114 | 7.06 to 7.45 | 1.06 | 0.08 | 0.894 | Al 85% |
| 115 | 7.12 to 7.71 | 1.05 | 0.07 | 0.891 | Al 84% |
| 116 | 7.15 to 7.79 | 1.03 | 0.08 | 0.890 | Al 83% |
| 117 | 7.17 to 7.91 | 1.06 | 0.05 | 0.888 | Al 82% |
| 118 | 7.26 to 8.04 | 1.04 | 0.05 | 0.886 | Al 83% |
| 119 | 7.31 to 8.05 | 1.00 | 0.03 | 0.884 | Al 82% |
| 120 | 7.34 to 8.25 | 1.03 | 0.04 | 0.881 | Al 83% |

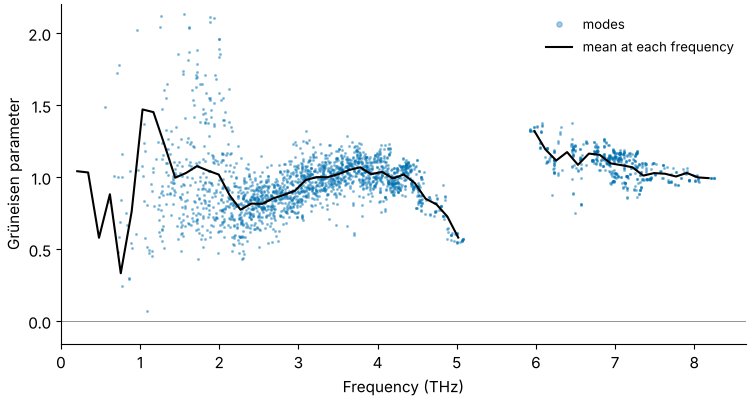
The volume Grüneisen parameters of 2,500 modes of S6 picked at random from the mesh, of which 29 lie outside the plot. A positive one softens as the crystal swells. Modes with a negative one hold 0.3% of the heat capacity at 300 K.

#### Expansion to first order

Warming at a fixed cell builds up a thermal pressure, positive in compression, whose slope with temperature is Σ c·γᵢ/V over the modes, where c is a mode's heat capacity. Letting the cell yield turns that into α = S·Σ c·γ/V. At 300 K, Cv = 2.8903 k per atom and V = 31.668 Å³ per atom, so Cv/V = 1.2601 MPa/K.

| Direction | γ, weighted by heat capacity | Thermal pressure's slope (MPa/K) | α (10⁻⁶/K) |
| --- | --- | --- | --- |
| xx | 1.140 | 1.436 | 16.21 |
| yy | 0.768 | 0.968 | 2.43 |
| zz | 1.064 | 1.340 | 16.34 |
| yz | −0.048 | −0.061 | −2.84 |
| xz | 0.004 | 0.005 | 0.99 |
| xy | 0.000 | 0.000 | −0.10 |

The first three add up to a volume coefficient of 35.0×10⁻⁶/K, and the shears are engineering strains. The tensor's principal values are 2.3, 15.8, 16.9×10⁻⁶/K. Zero-point motion alone swells the static cell by 0.34% in volume. The heat capacity at constant pressure adds T·V·α·C·α, which is 0.0328 k per atom at 300 K.

| T (K) | γ = αBV/Cv | α along a (10⁻⁶/K) | along b | along c | α volume | Volume over the static one (%) | Cp (J/(K mol of atoms)) |
| --- | --- | --- | --- | --- | --- | --- | --- |
| 30 | 1.034 | 4.28 | −1.73 | 4.77 | 7.44 | 0.342 | 4.990 |
| 40 | 1.014 | 6.43 | −1.54 | 6.80 | 11.83 | 0.352 | 8.093 |
| 50 | 1.006 | 8.19 | −1.10 | 8.49 | 15.72 | 0.366 | 10.835 |
| 75 | 1.003 | 11.22 | 0.04 | 11.45 | 22.81 | 0.415 | 15.793 |
| 100 | 1.004 | 13.00 | 0.85 | 13.21 | 27.13 | 0.478 | 18.779 |
| 125 | 1.005 | 14.09 | 1.37 | 14.27 | 29.80 | 0.549 | 20.619 |
| 150 | 1.006 | 14.79 | 1.72 | 14.95 | 31.50 | 0.626 | 21.802 |
| 200 | 1.008 | 15.58 | 2.11 | 15.70 | 33.43 | 0.789 | 23.158 |
| 250 | 1.008 | 15.98 | 2.31 | 16.09 | 34.42 | 0.958 | 23.874 |
| 300 | 1.009 | 16.21 | 2.43 | 16.31 | 34.98 | 1.132 | 24.305 |
| 350 | 1.009 | 16.35 | 2.50 | 16.44 | 35.33 | 1.308 | 24.591 |
| 400 | 1.009 | 16.44 | 2.55 | 16.53 | 35.56 | 1.485 | 24.797 |
| 450 | 1.009 | 16.51 | 2.58 | 16.60 | 35.72 | 1.663 | 24.955 |
| 500 | 1.009 | 16.56 | 2.61 | 16.64 | 35.83 | 1.842 | 25.083 |
| 600 | 1.009 | 16.62 | 2.64 | 16.70 | 35.99 | 2.201 | 25.285 |
| 700 | 1.009 | 16.66 | 2.66 | 16.74 | 36.08 | 2.562 | 25.446 |
| 800 | 1.009 | 16.68 | 2.67 | 16.76 | 36.14 | 2.923 | 25.585 |
| 900 | 1.009 | 16.70 | 2.68 | 16.78 | 36.18 | 3.285 | 25.712 |
| 1000 | 1.009 | 16.71 | 2.69 | 16.79 | 36.21 | 3.646 | 25.830 |

Under 30 K the mesh is too coarse for the few modes that count.

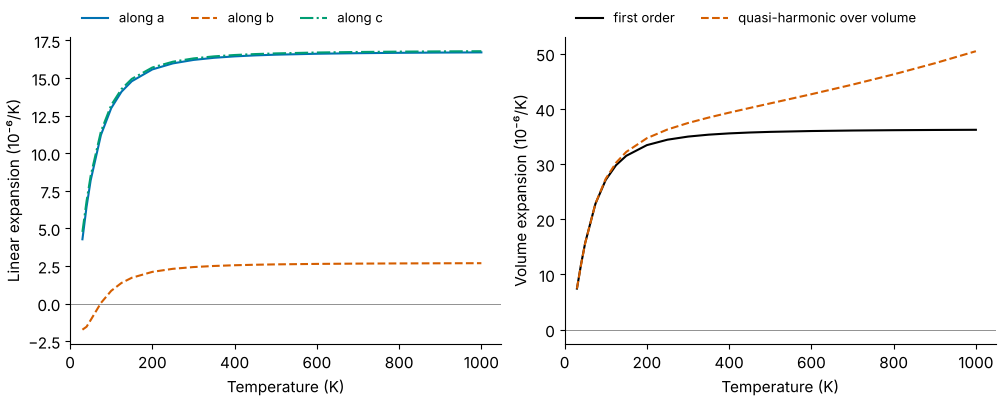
The coefficients of thermal expansion of S6, along the conventional cell's axes to first order (left) and of its volume (right). The quasi-harmonic curve ends where its least free energy leaves the volumes in the fit, or at 1,000 K.

#### The quasi-harmonic approximation over volume

At each of these volumes the cell's shape and the atoms were relaxed in the static potential, and the phonons were calculated again. Energies are in meV per atom, the static one being measured from the static minimum.

| Change (%) | Volume (Å³/atom) | Static energy | Static pressure (GPa) | Lowest mode (THz) | Mean (THz) | Phonons' free energy at 0 K | 300 K | 600 K | 900 K | In the fit |
| --- | --- | --- | --- | --- | --- | --- | --- | --- | --- | --- |
| −3.5 | 30.560 | 4.66 | 1.385 | 0.24 | 3.952 | 24.51 | −43.32 | −196.52 | −389.78 | yes |
| −2.0 | 31.035 | 1.49 | 0.763 | 0.23 | 3.892 | 24.14 | −44.51 | −198.83 | −393.22 | yes |
| −1.0 | 31.351 | 0.37 | 0.373 | 0.23 | 3.853 | 23.91 | −45.26 | −200.28 | −395.38 | yes |
| 0.0 | 31.668 | 0.00 | 0.000 | 0.23 | 3.815 | 23.67 | −46.03 | −201.77 | −397.61 | yes |
| 1.0 | 31.985 | 0.35 | −0.353 | 0.23 | 3.776 | 23.43 | −46.85 | −203.37 | −399.99 | yes |
| 2.0 | 32.302 | 1.38 | −0.688 | 0.23 | 3.739 | 23.20 | −47.65 | −204.93 | −402.32 | yes |
| 3.5 | 32.777 | 4.12 | −1.151 | 0.22 | 3.685 | 22.86 | −48.86 | −207.29 | −405.85 | yes |
| 5.0 | 33.252 | 8.16 | −1.567 | 0.22 | 3.634 | 22.54 | −50.06 | −209.63 | −409.34 | yes |
| 7.0 | 33.885 | 15.36 | −2.051 | 0.20 | 3.563 | 22.10 | −51.87 | −213.17 | −414.63 | yes |
| 9.5 | 34.677 | 26.64 | −2.415 | 0.10 | 3.501 | 21.72 | −53.71 | −216.80 | −420.07 | no |

Modes that are imaginary or under 0.1 THz are left out of the sums, and take their entropy with them. So the fit uses the longest run of volumes round the static one in which a real lowest mode keeps a third of its frequency, the share that is left out changes by under 0.05%, the cell relaxed, and the results lie on smooth curves.

The static energy is fitted by a third-order Birch–Murnaghan curve, which gives the calculated pressures within 0.03 GPa, and the phonons' free energy by a parabola, which misses it at 300 K by at most 0.062 meV per atom. Their sum F is least at the equilibrium volume. There B = V·∂²F/∂V², α = (∂s/∂V)/B with s the entropy, and Cp = Cv + T·V·B·α².

| T (K) | Volume (Å³/atom) | B (GPa) | α volume (10⁻⁶/K) | The same to first order | Cp (J/(K mol of atoms)) |
| --- | --- | --- | --- | --- | --- |
| 0 | 31.7693 | 35.8 | 0.0 | 0.0 | 0.000 |
| 50 | 31.7793 | 35.6 | 15.7 | 15.7 | 10.877 |
| 75 | 31.7942 | 35.4 | 22.8 | 22.8 | 15.835 |
| 100 | 31.8142 | 35.2 | 27.3 | 27.1 | 18.817 |
| 125 | 31.8375 | 35.0 | 30.2 | 29.8 | 20.651 |
| 150 | 31.8624 | 34.8 | 32.2 | 31.5 | 21.829 |
| 200 | 31.9156 | 34.4 | 34.7 | 33.4 | 23.178 |
| 250 | 31.9730 | 34.0 | 36.3 | 34.4 | 23.892 |
| 300 | 32.0320 | 33.6 | 37.4 | 35.0 | 24.324 |
| 350 | 32.0927 | 33.1 | 38.4 | 35.3 | 24.615 |
| 400 | 32.1550 | 32.7 | 39.3 | 35.6 | 24.828 |
| 450 | 32.2190 | 32.2 | 40.2 | 35.7 | 24.997 |
| 500 | 32.2847 | 31.8 | 41.0 | 35.8 | 25.138 |
| 600 | 32.4194 | 30.9 | 42.7 | 36.0 | 25.377 |
| 700 | 32.5607 | 29.9 | 44.4 | 36.1 | 25.590 |
| 800 | 32.7086 | 29.0 | 46.3 | 36.1 | 25.796 |
| 900 | 32.8641 | 28.0 | 48.3 | 36.2 | 26.009 |
| 1000 | 33.0262 | 27.0 | 50.4 | 36.2 | 26.234 |

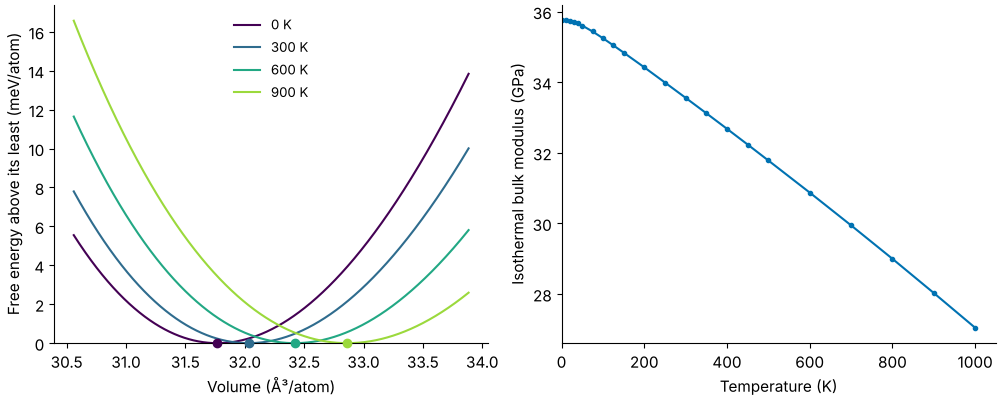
The fitted quasi-harmonic free energy of S6 against volume, each curve measured from its own lowest value, with a dot on each minimum that lies inside the range (left). The bulk modulus is the curvature at the minimum (right).

#### Error bars

The first-order calculation was repeated with a supercell of 640 atoms, a mesh of 16×4×2 and strains of ±1.0%. Its lowest mode is 0.30 THz. At 300 K the two runs give the following.

| Run | α along a (10⁻⁶/K) | along b | along c | α volume | γ = αBV/Cv | Static B (GPa) | Cp (J/(K mol of atoms)) | Entropy (J/(K mol of atoms)) |
| --- | --- | --- | --- | --- | --- | --- | --- | --- |
| Main | 16.21 | 2.43 | 16.31 | 34.98 | 1.01 | 36.34 | 24.30 | 40.68 |
| Repeated | 16.17 | 2.26 | 15.52 | 33.41 | 0.96 | 36.34 | 24.28 | 40.68 |

The fit over volume was repeated without an outer volume.

| Fit | B (GPa) | α volume (10⁻⁶/K) |
| --- | --- | --- |
| All volumes | 33.56 | 37.44 |
| Without the smallest | 33.61 | 37.05 |
| Without the largest | 33.99 | 36.66 |

The potential was tested against r²SCAN+rVV10 in a cell of 40 atoms of S6, at rest and with every atom moved at random by about 0.06 Å along each axis, one way and then the opposite way. The part of the forces that changes sign is harmonic, and the part that keeps its sign is anharmonic.

| Part | DFT's rms force (eV/Å) | The potential's over DFT's, by least squares | Rms miss |
| --- | --- | --- | --- |
| Harmonic | 0.2650 | 0.98 | 5% |
| Anharmonic | 0.0315 | 1.03 | 15% |

Scaling each set of constants to match DFT gives a further row. The expansion goes as the cubic constants over the square of the harmonic ones, γ as their plain ratio, B as the harmonic ones, and the entropy as −1.5R times their logarithm.

| Value | Source | Arithmetic | Change |
| --- | --- | --- | --- |
| Volume expansion, first order (10⁻⁶/K) | supercell, mesh and strain | 33.41 − 34.98 | −1.57 |
| Volume expansion, first order (10⁻⁶/K) | the two theories | 37.44 − 34.98 | 2.46 |
| Volume expansion, first order (10⁻⁶/K) | the overall force ratio to DFT | 34.98 × (0.98²/1.03 − 1) | −2.36 |
| Volume expansion, quasi-harmonic over volume (10⁻⁶/K) | the two theories | 34.98 − 37.44 | −2.46 |
| Volume expansion, quasi-harmonic over volume (10⁻⁶/K) | the fit's range | 36.66 − 37.44 | −0.78 |
| Volume expansion, quasi-harmonic over volume (10⁻⁶/K) | the overall force ratio to DFT | 37.44 × (0.98²/1.03 − 1) | −2.53 |
| Grüneisen parameter, αBV/Cv | supercell, mesh and strain | 0.96 − 1.01 | −0.05 |
| Grüneisen parameter, αBV/Cv | the two theories | 2.46 × 0.0288, which is BV/Cv in 10⁶ K | 0.07 |
| Grüneisen parameter, αBV/Cv | the overall force ratio to DFT | 1.01 × (0.98/1.03 − 1) | −0.05 |
| Cp (J/(K mol of atoms)) | supercell, mesh and strain | 24.28 − 24.30 | −0.02 |
| Cp (J/(K mol of atoms)) | the expansion's bar | 2 × 3.75/34.98 × 0.27, which is Cp − Cv | 0.06 |
| Vibrational entropy (J/(K mol of atoms)) | supercell, mesh and strain | 40.68 − 40.68 | 0.00 |
| Vibrational entropy (J/(K mol of atoms)) | the overall force ratio to DFT | 1.5R × ln 0.98 | −0.25 |
| Static bulk modulus (GPa) | supercell, mesh and strain | 36.34 − 36.34 | 0.00 |
| Static bulk modulus (GPa) | the overall force ratio to DFT | 36.34 × (1/0.98 − 1) | 0.74 |
| Bulk modulus, quasi-harmonic over volume (GPa) | the fit's range | 33.99 − 33.56 | 0.43 |
| Bulk modulus, quasi-harmonic over volume (GPa) | the overall force ratio to DFT | 33.56 × (1/0.98 − 1) | 0.68 |

A value's bar is the root of the sum of the squares of its changes, and at least one in the last place that is printed.

### The polymorph's values

| At 300 K | Value | Error bar | The bar covers |
| --- | --- | --- | --- |
| Volume expansion, first order (10⁻⁶/K) | 35.0 | ±3.8 | supercell, mesh and strain; the two theories; the overall force ratio to DFT |
| Volume expansion, quasi-harmonic over volume (10⁻⁶/K) | 37.4 | ±3.6 | the two theories; the fit's range; the overall force ratio to DFT |
| Grüneisen parameter, αBV/Cv | 1.01 | ±0.10 | supercell, mesh and strain; the two theories; the overall force ratio to DFT |
| Cp (J/(K mol of atoms)) | 24.30 | ±0.06 | supercell, mesh and strain; the expansion's bar |
| Vibrational entropy (J/(K mol of atoms)) | 40.68 | ±0.25 | supercell, mesh and strain; the overall force ratio to DFT |
| Static bulk modulus (GPa) | 36.3 | ±0.7 | supercell, mesh and strain; the overall force ratio to DFT |
| Bulk modulus, quasi-harmonic over volume (GPa) | 33.6 | ±0.8 | the fit's range; the overall force ratio to DFT |
| Cp (J/(g K)) | 0.318 | ±0.001 | supercell, mesh and strain; the expansion's bar |
| Debye temperature of the hot limit, from the mean square frequency (K) | 262 | not calculated | nothing |

The linear expansion of S6 at 300 K, to first order and in 10⁻⁶/K, is:

| Run | Along a | Along b | Along c | Least principal value | Middle | Greatest |
| --- | --- | --- | --- | --- | --- | --- |
| Main | 16.2 | 2.4 | 16.3 | 2.3 | 15.8 | 16.9 |
| Repeated with other settings | 16.2 | 2.3 | 15.5 | 1.7 | 15.5 | 16.2 |

No bar covers anharmonicity beyond the quasi-harmonic level or the functional's error. The test against DFT enters only as overall ratios of the forces in a fixed cell, and strains nothing, so the potential's error can be far over these bars, most of all in the bulk modulus. Values above room temperature assume that the phase survives. The electrons' heat capacity is left out.

## Thermal conductivity of the lattice of polymorph S6

The phonons here are calculated in the learned interatomic potential that was used for the structure search.

Phonons carry heat in two ways. Each mode travels as a particle until it is scattered, which gives κ = Σ c·v·v·τ/V from its heat capacity c, group velocity v and lifetime τ. Where branches lie closer together than their widths, heat also passes between them like a wave. That second part, the coherence, comes from the terms of the Green–Kubo formula that join two different branches at one wave vector, each weighted by a Lorentzian of their difference in frequency with the sum of their widths. It is negligible in simple crystals, but its share grows with temperature, and it can dominate in large or soft cells. Both need the modes' widths, and so the cubic part of the energy.

### Polymorph S6

The structure (40 atoms in the primitive cell) is at rest in the potential, and its harmonic constants come from a supercell of 1200 atoms.

#### How anharmonic it is

Six supercells were drawn at each temperature from the harmonic phonons' own distribution of displacements, with zero-point motion and without modes under 0.3 THz. The measure is the rms of the force that the harmonic constants miss, over the rms of the whole force. The test's supercell is smaller than the phonons', and has harmonic constants of its own. Perturbation theory is taken here to be rough where that passes 0.4.

| T (K) | All atoms | Al | Sr | Y |
| --- | --- | --- | --- | --- |
| 100 | 0.132 | 0.138 | 0.121 | 0.131 |
| 300 | 0.212 | 0.231 | 0.185 | 0.208 |
| 600 | 0.303 | 0.362 | 0.258 | 0.286 |

#### Third-order force constants

Each atom of the primitive cell was moved by ±0.03 Å along each axis, together with each atom within 6.79 Å of it, in a supercell of 160 atoms. That took 69,768 supercells. From the force F on a third atom, Φ = −[F(+,+) − F(+,−) − F(−,+) + F(−,−)]/(4h²), where h is the step. The constants were kept for the 58,762 ordered sets of three atoms, the first in the primitive cell, that all lie within that range of one another. They should not depend on the order of the three, and averaging over the orders changed them by 6.41%. They should also sum to zero over any one atom, since moving the whole crystal costs nothing. The cut-off breaks that rule slightly, and restoring it changed them by 2.90%.

#### Widths

A mode decays into two others, or merges with one, at a rate given by the golden rule, and its width is that rate over 2π. The sum runs over a mesh of 168 wave vectors, of which 86 are distinct, with tetrahedra for the conservation of energy. Natural isotopes add a width that doesn't depend on temperature. Widths here are full widths in THz, and a lifetime is τ = 1/(2π × width). These are the optical modes at Γ. The rule fails for a mode that is wider than its frequency, and overstates the isotopes' width in a flat branch.

| Mode | THz | Width at 100 K | 300 K | 600 K | From isotopes | Lifetime at 300 K (ps) |
| --- | --- | --- | --- | --- | --- | --- |
| 4 | 0.42 | 0.0106 | 0.0344 | 0.0694 | 0.0000 | 4.62 |
| 5 | 0.63 | 0.0075 | 0.0259 | 0.0525 | 0.0000 | 6.15 |
| 6 | 0.81 | 0.0047 | 0.0156 | 0.0316 | 0.0000 | 10.2 |
| 7 | 0.91 | 0.0131 | 0.0428 | 0.0864 | 0.0000 | 3.72 |
| 8 | 0.93 | 0.0049 | 0.0166 | 0.0337 | 0.0000 | 9.56 |
| 9 | 1.11 | 0.0113 | 0.0383 | 0.0776 | 0.0000 | 4.15 |
| 10 | 1.21 | 0.0148 | 0.0479 | 0.0966 | 0.0000 | 3.32 |
| 11 | 1.25 | 0.0066 | 0.0214 | 0.0432 | 0.0000 | 7.43 |
| 12 | 1.32 | 0.0124 | 0.0410 | 0.0830 | 0.0000 | 3.88 |
| 13 | 1.33 | 0.0125 | 0.0410 | 0.0828 | 0.0000 | 3.88 |
| 14 | 1.48 | 0.0110 | 0.0358 | 0.0723 | 0.0000 | 4.44 |
| 15 | 1.52 | 0.0126 | 0.0407 | 0.0819 | 0.0000 | 3.91 |
| 16 | 1.59 | 0.0102 | 0.0331 | 0.0666 | 0.0000 | 4.81 |
| 17 | 1.59 | 0.0109 | 0.0359 | 0.0724 | 0.0000 | 4.43 |
| 18 | 1.60 | 0.0198 | 0.0623 | 0.1252 | 0.0000 | 2.55 |
| 19 | 1.64 | 0.0111 | 0.0369 | 0.0746 | 0.0000 | 4.31 |
| 20 | 1.69 | 0.0163 | 0.0520 | 0.1047 | 0.0001 | 3.05 |
| 21 | 1.74 | 0.0124 | 0.0402 | 0.0809 | 0.0001 | 3.95 |
| 22 | 1.87 | 0.0116 | 0.0383 | 0.0772 | 0.0000 | 4.16 |
| 23 | 1.91 | 0.0121 | 0.0388 | 0.0781 | 0.0001 | 4.10 |
| 24 | 1.92 | 0.0091 | 0.0300 | 0.0606 | 0.0000 | 5.30 |
| 25 | 1.95 | 0.0126 | 0.0413 | 0.0834 | 0.0000 | 3.85 |
| 26 | 2.02 | 0.0097 | 0.0319 | 0.0643 | 0.0000 | 4.99 |
| 27 | 2.04 | 0.0093 | 0.0303 | 0.0611 | 0.0000 | 5.26 |
| 28 | 2.22 | 0.0100 | 0.0327 | 0.0660 | 0.0000 | 4.86 |
| 29 | 2.22 | 0.0121 | 0.0385 | 0.0776 | 0.0000 | 4.13 |
| 30 | 2.28 | 0.0077 | 0.0263 | 0.0533 | 0.0000 | 6.05 |
| 31 | 2.29 | 0.0131 | 0.0431 | 0.0870 | 0.0000 | 3.69 |
| 32 | 2.30 | 0.0121 | 0.0394 | 0.0795 | 0.0000 | 4.04 |
| 33 | 2.32 | 0.0103 | 0.0335 | 0.0676 | 0.0000 | 4.74 |
| 34 | 2.39 | 0.0079 | 0.0264 | 0.0534 | 0.0000 | 6.02 |
| 35 | 2.39 | 0.0105 | 0.0341 | 0.0687 | 0.0000 | 4.67 |
| 36 | 2.41 | 0.0110 | 0.0353 | 0.0711 | 0.0001 | 4.50 |
| 37 | 2.42 | 0.0108 | 0.0357 | 0.0721 | 0.0000 | 4.46 |
| 38 | 2.43 | 0.0075 | 0.0253 | 0.0512 | 0.0000 | 6.29 |
| 39 | 2.46 | 0.0122 | 0.0397 | 0.0800 | 0.0000 | 4.01 |
| 40 | 2.51 | 0.0129 | 0.0409 | 0.0822 | 0.0001 | 3.89 |
| 41 | 2.55 | 0.0091 | 0.0307 | 0.0622 | 0.0000 | 5.18 |
| 42 | 2.56 | 0.0093 | 0.0310 | 0.0627 | 0.0000 | 5.13 |
| 43 | 2.61 | 0.0098 | 0.0374 | 0.0767 | 0.0000 | 4.26 |
| 44 | 2.62 | 0.0101 | 0.0331 | 0.0668 | 0.0000 | 4.80 |
| 45 | 2.62 | 0.0111 | 0.0404 | 0.0825 | 0.0000 | 3.94 |
| 46 | 2.67 | 0.0092 | 0.0308 | 0.0624 | 0.0000 | 5.15 |
| 47 | 2.70 | 0.0103 | 0.0361 | 0.0735 | 0.0000 | 4.41 |
| 48 | 2.78 | 0.0080 | 0.0288 | 0.0587 | 0.0000 | 5.53 |
| 49 | 2.78 | 0.0119 | 0.0376 | 0.0756 | 0.0001 | 4.22 |
| 50 | 2.82 | 0.0105 | 0.0331 | 0.0667 | 0.0001 | 4.79 |
| 51 | 2.83 | 0.0071 | 0.0264 | 0.0539 | 0.0000 | 6.04 |
| 52 | 2.84 | 0.0107 | 0.0338 | 0.0681 | 0.0001 | 4.69 |
| 53 | 2.88 | 0.0114 | 0.0363 | 0.0732 | 0.0000 | 4.37 |
| 54 | 2.91 | 0.0200 | 0.0633 | 0.1273 | 0.0001 | 2.51 |
| 55 | 2.92 | 0.0148 | 0.0488 | 0.0986 | 0.0000 | 3.26 |
| 56 | 2.96 | 0.0132 | 0.0501 | 0.1028 | 0.0000 | 3.17 |
| 57 | 3.06 | 0.0120 | 0.0372 | 0.0748 | 0.0001 | 4.27 |
| 58 | 3.07 | 0.0134 | 0.0464 | 0.0943 | 0.0000 | 3.43 |
| 59 | 3.12 | 0.0112 | 0.0348 | 0.0699 | 0.0001 | 4.56 |
| 60 | 3.19 | 0.0152 | 0.0459 | 0.0919 | 0.0001 | 3.46 |
| 61 | 3.25 | 0.0120 | 0.0370 | 0.0742 | 0.0000 | 4.30 |
| 62 | 3.25 | 0.0152 | 0.0466 | 0.0935 | 0.0000 | 3.41 |
| 63 | 3.31 | 0.0167 | 0.0511 | 0.1025 | 0.0001 | 3.11 |
| 64 | 3.34 | 0.0119 | 0.0366 | 0.0733 | 0.0000 | 4.35 |
| 65 | 3.35 | 0.0127 | 0.0408 | 0.0823 | 0.0000 | 3.90 |
| 66 | 3.38 | 0.0106 | 0.0349 | 0.0705 | 0.0000 | 4.56 |
| 67 | 3.39 | 0.0125 | 0.0387 | 0.0777 | 0.0000 | 4.11 |
| 68 | 3.48 | 0.0207 | 0.0665 | 0.1341 | 0.0000 | 2.39 |
| 69 | 3.52 | 0.0274 | 0.0869 | 0.1751 | 0.0000 | 1.83 |
| 70 | 3.55 | 0.0200 | 0.0596 | 0.1193 | 0.0003 | 2.66 |
| 71 | 3.57 | 0.0173 | 0.0546 | 0.1100 | 0.0000 | 2.91 |
| 72 | 3.58 | 0.0185 | 0.0628 | 0.1274 | 0.0000 | 2.54 |
| 73 | 3.63 | 0.0128 | 0.0424 | 0.0858 | 0.0000 | 3.76 |
| 74 | 3.65 | 0.0155 | 0.0472 | 0.0948 | 0.0000 | 3.37 |
| 75 | 3.69 | 0.0160 | 0.0483 | 0.0969 | 0.0000 | 3.29 |
| 76 | 3.71 | 0.0208 | 0.0689 | 0.1395 | 0.0000 | 2.31 |
| 77 | 3.72 | 0.0241 | 0.0706 | 0.1409 | 0.0001 | 2.25 |
| 78 | 3.78 | 0.0173 | 0.0524 | 0.1050 | 0.0001 | 3.04 |
| 79 | 3.80 | 0.0161 | 0.0487 | 0.0975 | 0.0000 | 3.27 |
| 80 | 3.82 | 0.0091 | 0.0318 | 0.0647 | 0.0000 | 5.00 |
| 81 | 3.86 | 0.0204 | 0.0613 | 0.1227 | 0.0000 | 2.60 |
| 82 | 3.98 | 0.0214 | 0.0633 | 0.1266 | 0.0000 | 2.51 |
| 83 | 4.01 | 0.0197 | 0.0589 | 0.1180 | 0.0000 | 2.70 |
| 84 | 4.09 | 0.0195 | 0.0590 | 0.1182 | 0.0000 | 2.70 |
| 85 | 4.11 | 0.0130 | 0.0456 | 0.0929 | 0.0000 | 3.49 |
| 86 | 4.16 | 0.0181 | 0.0544 | 0.1089 | 0.0000 | 2.93 |
| 87 | 4.21 | 0.0224 | 0.0650 | 0.1296 | 0.0000 | 2.45 |
| 88 | 4.22 | 0.0225 | 0.0659 | 0.1315 | 0.0000 | 2.42 |
| 89 | 4.34 | 0.0212 | 0.0625 | 0.1250 | 0.0000 | 2.54 |
| 90 | 4.35 | 0.0277 | 0.0808 | 0.1613 | 0.0000 | 1.97 |
| 91 | 4.44 | 0.0252 | 0.0728 | 0.1451 | 0.0000 | 2.19 |
| 92 | 4.53 | 0.0262 | 0.0761 | 0.1518 | 0.0000 | 2.09 |
| 93 | 4.56 | 0.0283 | 0.0814 | 0.1622 | 0.0000 | 1.96 |
| 94 | 4.60 | 0.0307 | 0.0889 | 0.1773 | 0.0000 | 1.79 |
| 95 | 5.03 | 0.0246 | 0.0699 | 0.1390 | 0.0000 | 2.28 |
| 96 | 5.09 | 0.0248 | 0.0697 | 0.1386 | 0.0000 | 2.28 |
| 97 | 5.92 | 0.0734 | 0.2002 | 0.3967 | 0.0000 | 0.795 |
| 98 | 6.22 | 0.0632 | 0.1714 | 0.3394 | 0.0000 | 0.929 |
| 99 | 6.32 | 0.0541 | 0.1454 | 0.2877 | 0.0000 | 1.09 |
| 100 | 6.50 | 0.0262 | 0.0693 | 0.1368 | 0.0000 | 2.30 |
| 101 | 6.56 | 0.0538 | 0.1406 | 0.2772 | 0.0000 | 1.13 |
| 102 | 6.58 | 0.0286 | 0.0757 | 0.1494 | 0.0000 | 2.10 |
| 103 | 6.58 | 0.0529 | 0.1409 | 0.2784 | 0.0000 | 1.13 |
| 104 | 6.71 | 0.0537 | 0.1413 | 0.2788 | 0.0000 | 1.13 |
| 105 | 6.79 | 0.0480 | 0.1283 | 0.2536 | 0.0000 | 1.24 |
| 106 | 6.86 | 0.0411 | 0.1083 | 0.2136 | 0.0000 | 1.47 |
| 107 | 6.90 | 0.0564 | 0.1486 | 0.2932 | 0.0000 | 1.07 |
| 108 | 6.92 | 0.0371 | 0.0963 | 0.1896 | 0.0000 | 1.65 |
| 109 | 6.96 | 0.0389 | 0.0998 | 0.1964 | 0.0000 | 1.59 |
| 110 | 6.97 | 0.0461 | 0.1255 | 0.2487 | 0.0000 | 1.27 |
| 111 | 6.98 | 0.0343 | 0.0886 | 0.1743 | 0.0000 | 1.80 |
| 112 | 6.99 | 0.0334 | 0.0859 | 0.1689 | 0.0000 | 1.85 |
| 113 | 7.04 | 0.0435 | 0.1161 | 0.2294 | 0.0000 | 1.37 |
| 114 | 7.06 | 0.0309 | 0.0787 | 0.1546 | 0.0000 | 2.02 |
| 115 | 7.12 | 0.0393 | 0.1026 | 0.2022 | 0.0000 | 1.55 |
| 116 | 7.15 | 0.0617 | 0.1738 | 0.3457 | 0.0000 | 0.916 |
| 117 | 7.17 | 0.0318 | 0.0804 | 0.1578 | 0.0000 | 1.98 |
| 118 | 7.25 | 0.0402 | 0.1047 | 0.2064 | 0.0000 | 1.52 |
| 119 | 7.31 | 0.0581 | 0.1619 | 0.3216 | 0.0000 | 0.983 |
| 120 | 7.35 | 0.0287 | 0.0728 | 0.1429 | 0.0000 | 2.19 |

Over the whole mesh at 300 K, with the branches numbered by frequency and the means weighted by heat capacity:

| Branch | Mean THz | Heat capacity (kJ/(m³ K)) | Mean speed (km/s) | Mean width (THz) | Particle conductivity (mW/(m K)) |
| --- | --- | --- | --- | --- | --- |
| 1 | 0.85 | 10.8 | 0.820 | 0.0459 | 37.0 |
| 2 | 1.00 | 10.8 | 1.060 | 0.0449 | 65.4 |
| 3 | 1.12 | 10.8 | 0.986 | 0.0441 | 35.2 |
| 4 | 1.20 | 10.9 | 0.987 | 0.0432 | 51.2 |
| 5 | 1.38 | 10.9 | 0.854 | 0.0434 | 24.0 |
| 6 | 1.45 | 10.8 | 0.816 | 0.0442 | 32.9 |
| 7 | 1.51 | 10.8 | 0.760 | 0.0452 | 20.2 |
| 8 | 1.56 | 10.8 | 0.708 | 0.0443 | 18.5 |
| 9 | 1.62 | 10.8 | 0.697 | 0.0462 | 13.1 |
| 10 | 1.68 | 10.8 | 0.702 | 0.0462 | 11.0 |
| 11 | 1.72 | 10.8 | 0.690 | 0.0466 | 12.0 |
| 12 | 1.77 | 10.8 | 0.740 | 0.0451 | 11.7 |
| 13 | 1.83 | 10.8 | 0.757 | 0.0460 | 12.0 |
| 14 | 1.88 | 10.8 | 0.754 | 0.0456 | 11.2 |
| 15 | 1.93 | 10.8 | 0.716 | 0.0469 | 10.2 |
| 16 | 1.97 | 10.8 | 0.690 | 0.0465 | 8.8 |
| 17 | 2.01 | 10.8 | 0.635 | 0.0468 | 7.8 |
| 18 | 2.06 | 10.8 | 0.732 | 0.0453 | 9.3 |
| 19 | 2.09 | 10.8 | 0.695 | 0.0453 | 9.3 |
| 20 | 2.13 | 10.8 | 0.618 | 0.0463 | 7.0 |
| 21 | 2.18 | 10.8 | 0.714 | 0.0461 | 10.4 |
| 22 | 2.22 | 10.8 | 0.643 | 0.0461 | 7.8 |
| 23 | 2.26 | 10.8 | 0.678 | 0.0473 | 9.7 |
| 24 | 2.30 | 10.8 | 0.599 | 0.0464 | 6.3 |
| 25 | 2.34 | 10.8 | 0.581 | 0.0470 | 6.1 |
| 26 | 2.37 | 10.8 | 0.597 | 0.0459 | 6.5 |
| 27 | 2.40 | 10.8 | 0.594 | 0.0457 | 6.2 |
| 28 | 2.44 | 10.8 | 0.585 | 0.0459 | 5.6 |
| 29 | 2.47 | 10.8 | 0.511 | 0.0460 | 4.3 |
| 30 | 2.50 | 10.8 | 0.508 | 0.0453 | 4.6 |
| 31 | 2.53 | 10.8 | 0.476 | 0.0448 | 4.1 |
| 32 | 2.56 | 10.7 | 0.495 | 0.0468 | 4.6 |
| 33 | 2.59 | 10.7 | 0.510 | 0.0452 | 4.6 |
| 34 | 2.63 | 10.7 | 0.547 | 0.0449 | 5.4 |
| 35 | 2.66 | 10.7 | 0.588 | 0.0438 | 6.7 |
| 36 | 2.69 | 10.7 | 0.447 | 0.0452 | 4.4 |
| 37 | 2.72 | 10.7 | 0.488 | 0.0457 | 5.5 |
| 38 | 2.75 | 10.7 | 0.488 | 0.0445 | 5.4 |
| 39 | 2.78 | 10.7 | 0.490 | 0.0462 | 4.7 |
| 40 | 2.81 | 10.7 | 0.511 | 0.0479 | 4.9 |
| 41 | 2.84 | 10.7 | 0.516 | 0.0481 | 5.2 |
| 42 | 2.86 | 10.7 | 0.463 | 0.0505 | 4.1 |
| 43 | 2.89 | 10.7 | 0.482 | 0.0521 | 4.0 |
| 44 | 2.93 | 10.7 | 0.534 | 0.0512 | 4.9 |
| 45 | 2.96 | 10.7 | 0.491 | 0.0524 | 4.0 |
| 46 | 2.99 | 10.7 | 0.470 | 0.0530 | 3.7 |
| 47 | 3.03 | 10.7 | 0.509 | 0.0542 | 4.8 |
| 48 | 3.06 | 10.7 | 0.467 | 0.0544 | 3.4 |
| 49 | 3.09 | 10.7 | 0.497 | 0.0546 | 3.7 |
| 50 | 3.12 | 10.7 | 0.469 | 0.0562 | 3.2 |
| 51 | 3.15 | 10.7 | 0.557 | 0.0551 | 4.4 |
| 52 | 3.18 | 10.7 | 0.508 | 0.0567 | 3.8 |
| 53 | 3.21 | 10.7 | 0.498 | 0.0557 | 3.6 |
| 54 | 3.24 | 10.7 | 0.535 | 0.0579 | 3.8 |
| 55 | 3.27 | 10.7 | 0.504 | 0.0584 | 3.2 |
| 56 | 3.30 | 10.6 | 0.483 | 0.0587 | 3.2 |
| 57 | 3.33 | 10.6 | 0.491 | 0.0609 | 2.9 |
| 58 | 3.35 | 10.6 | 0.502 | 0.0599 | 3.0 |
| 59 | 3.38 | 10.6 | 0.479 | 0.0606 | 2.7 |
| 60 | 3.41 | 10.6 | 0.493 | 0.0590 | 2.8 |
| 61 | 3.44 | 10.6 | 0.387 | 0.0594 | 2.0 |
| 62 | 3.47 | 10.6 | 0.445 | 0.0611 | 2.3 |
| 63 | 3.50 | 10.6 | 0.454 | 0.0610 | 2.5 |
| 64 | 3.53 | 10.6 | 0.438 | 0.0633 | 2.5 |
| 65 | 3.56 | 10.6 | 0.380 | 0.0614 | 2.1 |
| 66 | 3.59 | 10.6 | 0.437 | 0.0628 | 2.3 |
| 67 | 3.62 | 10.6 | 0.369 | 0.0649 | 1.6 |
| 68 | 3.65 | 10.6 | 0.415 | 0.0698 | 1.8 |
| 69 | 3.68 | 10.6 | 0.380 | 0.0705 | 1.6 |
| 70 | 3.72 | 10.6 | 0.374 | 0.0686 | 1.4 |
| 71 | 3.75 | 10.6 | 0.341 | 0.0684 | 1.2 |
| 72 | 3.77 | 10.6 | 0.348 | 0.0679 | 1.3 |
| 73 | 3.80 | 10.6 | 0.358 | 0.0671 | 1.4 |
| 74 | 3.83 | 10.6 | 0.335 | 0.0668 | 1.2 |
| 75 | 3.85 | 10.6 | 0.283 | 0.0681 | 0.8 |
| 76 | 3.88 | 10.6 | 0.312 | 0.0695 | 1.0 |
| 77 | 3.91 | 10.5 | 0.295 | 0.0697 | 0.9 |
| 78 | 3.94 | 10.5 | 0.307 | 0.0696 | 1.0 |
| 79 | 3.98 | 10.5 | 0.248 | 0.0703 | 0.7 |
| 80 | 4.01 | 10.5 | 0.328 | 0.0680 | 1.5 |
| 81 | 4.06 | 10.5 | 0.309 | 0.0706 | 1.1 |
| 82 | 4.10 | 10.5 | 0.336 | 0.0704 | 1.3 |
| 83 | 4.16 | 10.5 | 0.205 | 0.0695 | 0.5 |
| 84 | 4.19 | 10.5 | 0.223 | 0.0714 | 0.5 |
| 85 | 4.22 | 10.5 | 0.181 | 0.0721 | 0.3 |
| 86 | 4.25 | 10.5 | 0.197 | 0.0720 | 0.4 |
| 87 | 4.28 | 10.5 | 0.185 | 0.0720 | 0.4 |
| 88 | 4.31 | 10.5 | 0.171 | 0.0734 | 0.4 |
| 89 | 4.35 | 10.5 | 0.227 | 0.0757 | 0.5 |
| 90 | 4.40 | 10.5 | 0.159 | 0.0754 | 0.3 |
| 91 | 4.45 | 10.4 | 0.151 | 0.0766 | 0.2 |
| 92 | 4.51 | 10.4 | 0.161 | 0.0772 | 0.3 |
| 93 | 4.63 | 10.4 | 0.237 | 0.0666 | 0.7 |
| 94 | 4.69 | 10.4 | 0.249 | 0.0663 | 0.9 |
| 95 | 4.90 | 10.4 | 0.206 | 0.0669 | 0.5 |
| 96 | 4.94 | 10.3 | 0.191 | 0.0668 | 0.4 |
| 97 | 6.01 | 10.1 | 0.120 | 0.1969 | 0.1 |
| 98 | 6.18 | 10.1 | 0.138 | 0.1475 | 0.1 |
| 99 | 6.26 | 10.0 | 0.193 | 0.1442 | 0.2 |
| 100 | 6.45 | 10.0 | 0.088 | 0.1470 | 0.1 |
| 101 | 6.49 | 10.0 | 0.143 | 0.1338 | 0.1 |
| 102 | 6.58 | 9.9 | 0.099 | 0.1249 | 0.1 |
| 103 | 6.71 | 9.9 | 0.157 | 0.1351 | 0.2 |
| 104 | 6.76 | 9.9 | 0.079 | 0.1378 | 0.0 |
| 105 | 6.86 | 9.9 | 0.103 | 0.1354 | 0.1 |
| 106 | 6.89 | 9.9 | 0.072 | 0.1251 | 0.0 |
| 107 | 6.95 | 9.8 | 0.066 | 0.1283 | 0.0 |
| 108 | 6.99 | 9.8 | 0.089 | 0.1035 | 0.0 |
| 109 | 7.02 | 9.8 | 0.078 | 0.0911 | 0.0 |
| 110 | 7.07 | 9.8 | 0.107 | 0.1100 | 0.1 |
| 111 | 7.10 | 9.8 | 0.139 | 0.1063 | 0.2 |
| 112 | 7.18 | 9.8 | 0.224 | 0.0950 | 0.5 |
| 113 | 7.21 | 9.8 | 0.165 | 0.1004 | 0.2 |
| 114 | 7.29 | 9.7 | 0.330 | 0.0893 | 0.8 |
| 115 | 7.38 | 9.7 | 0.438 | 0.1121 | 1.3 |
| 116 | 7.43 | 9.7 | 0.416 | 0.1078 | 1.3 |
| 117 | 7.49 | 9.7 | 0.609 | 0.1080 | 2.9 |
| 118 | 7.57 | 9.7 | 0.557 | 0.1034 | 2.5 |
| 119 | 7.63 | 9.6 | 0.568 | 0.1780 | 1.6 |
| 120 | 7.76 | 9.6 | 0.661 | 0.1351 | 2.6 |

The heat capacity comes to 1.26 MJ/(m³ K), and the last column to 0.655 W/(m K). The mean mode moves at 0.44 km/s and has a width of 0.069 THz, against a mean spacing between branches of 8.25/120 = 0.069 THz. Weighted by the particle conductivity, the median speed is 1.30 km/s, the median lifetime 4.4 ps and the median mean free path 5.5 nm.

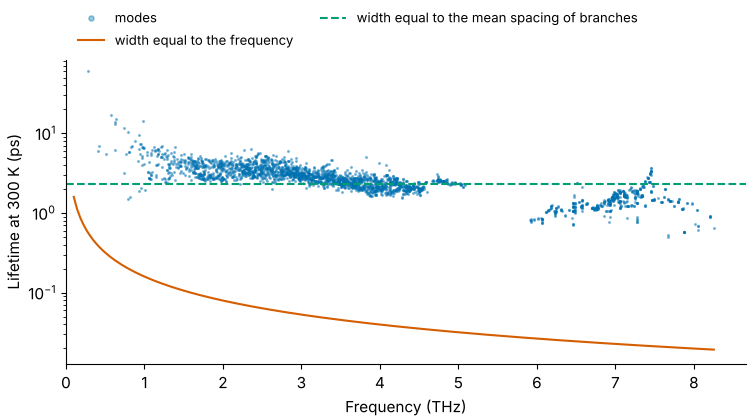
The lifetimes at 300 K of 2,500 modes of S6, picked at random from the mesh's distinct wave vectors. Modes below the dashed line overlap their neighbours, as do some above it where branches crowd. Below the solid line a mode would hardly oscillate, and none of those drawn lies there.

#### The conductivity

Conductivities are in W/(m K). x, y and z are the Cartesian axes in which the conventional cell's unit vectors are a = (1.000, 0.000, −0.001), b = (0.000, 1.000, −0.002), c = (−0.066, −0.189, 0.980).

| T (K) | xx | yy | zz | yz | xz | xy | Mean as particles | Mean between branches | Mean in total | Width ÷ frequency, capped at 100%, mean by heat capacity |
| --- | --- | --- | --- | --- | --- | --- | --- | --- | --- | --- |
| 50 | 8.276 | 2.465 | 2.222 | 0.018 | −0.037 | −0.023 | 4.248 | 0.073 | 4.321 | 0.3% |
| 100 | 4.292 | 1.181 | 1.031 | 0.007 | −0.015 | −0.009 | 1.993 | 0.176 | 2.168 | 0.6% |
| 150 | 3.016 | 0.869 | 0.752 | 0.002 | −0.010 | −0.005 | 1.316 | 0.230 | 1.546 | 1.0% |
| 200 | 2.377 | 0.730 | 0.632 | −0.002 | −0.007 | −0.003 | 0.984 | 0.262 | 1.246 | 1.3% |
| 300 | 1.733 | 0.600 | 0.526 | −0.005 | −0.004 | −0.002 | 0.655 | 0.298 | 0.953 | 2.0% |
| 400 | 1.405 | 0.538 | 0.478 | −0.007 | −0.003 | −0.001 | 0.491 | 0.316 | 0.807 | 2.6% |
| 500 | 1.206 | 0.501 | 0.450 | −0.009 | −0.002 | −0.001 | 0.393 | 0.326 | 0.719 | 3.3% |
| 600 | 1.070 | 0.476 | 0.432 | −0.010 | −0.002 | −0.001 | 0.327 | 0.332 | 0.660 | 3.9% |
| 750 | 0.931 | 0.450 | 0.414 | −0.010 | −0.001 | 0.000 | 0.262 | 0.337 | 0.599 | 4.9% |
| 900 | 0.836 | 0.431 | 0.402 | −0.011 | −0.001 | 0.000 | 0.218 | 0.338 | 0.556 | 5.9% |

At 300 K the principal values are 0.525, 0.601 and 1.73, and the terms between branches give 31% of the mean. From 300 to 600 K the mean goes as T to the power −0.53, where particles with a classical heat capacity would give −1. The value at 50 K hangs on few modes, and is the least sure.

With the heat capacity C, the mean conductivity gives the diffusivity κ/C, which sets how fast a change of temperature spreads, and the effusivity √(κC), which sets how much heat a surface takes up.

| T (K) | κ (W/(m K)) | C (MJ/(m³ K)) | Diffusivity (mm²/s) | Effusivity (W √s/(m² K)) |
| --- | --- | --- | --- | --- |
| 100 | 2.17 | 0.982 | 2.21 | 1460 |
| 300 | 0.953 | 1.26 | 0.756 | 1100 |
| 600 | 0.660 | 1.30 | 0.509 | 920 |

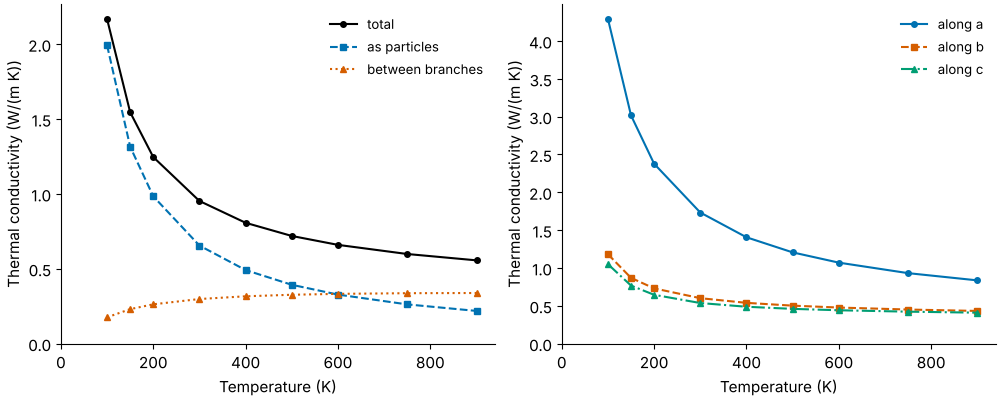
The lattice's thermal conductivity of S6, from the first run (on a mesh, with Lorentzian lines), as the mean over directions with its two parts (left), and in total along the conventional cell's axes (right).

#### Which phonons carry it

| Frequency (THz) | Particle conductivity at 300 K (mW/(m K)) |
| --- | --- |
| 0.00 to 0.41 | 19.1 |
| 0.41 to 0.83 | 122.5 |
| 0.83 to 1.24 | 119.3 |
| 1.24 to 1.65 | 81.4 |
| 1.65 to 2.06 | 73.4 |
| 2.06 to 2.48 | 58.6 |
| 2.48 to 2.89 | 68.4 |
| 2.89 to 3.30 | 47.1 |
| 3.30 to 3.71 | 28.0 |
| 3.71 to 4.13 | 15.6 |
| 4.13 to 4.54 | 4.1 |
| 4.54 to 4.95 | 2.0 |
| 4.95 to 5.37 | 0.4 |
| 5.37 to 5.78 | 0.0 |
| 5.78 to 6.19 | 0.2 |
| 6.19 to 6.60 | 0.5 |
| 6.60 to 7.02 | 0.5 |
| 7.02 to 7.43 | 4.6 |
| 7.43 to 7.84 | 7.6 |
| 7.84 to 8.26 | 1.8 |

| Mean free path up to (nm) | Share of the particle conductivity |
| --- | --- |
| 0.48 | 0.6% |
| 0.96 | 3.6% |
| 1.9 | 14.1% |
| 3.9 | 36.6% |
| 7.7 | 59.9% |
| 15 | 73.8% |
| 31 | 84.1% |
| 62 | 94.4% |
| 124 | 98.2% |

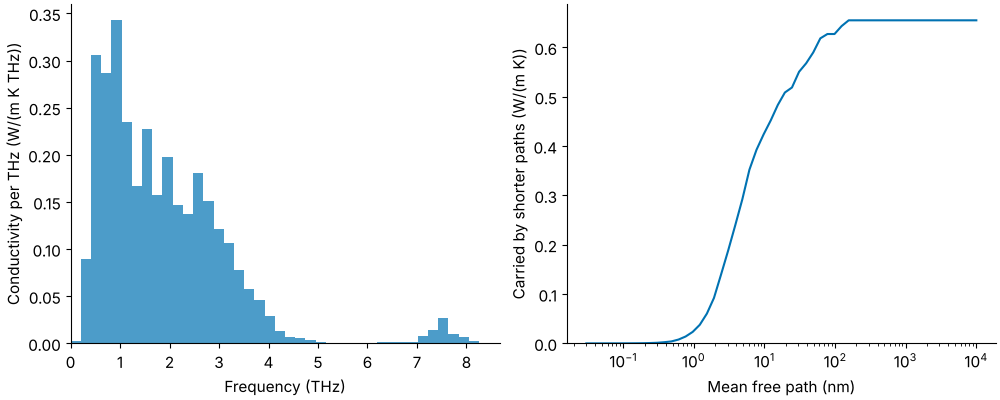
Which phonons of S6 carry the particle part of the conductivity at 300 K, by frequency (left) and accumulated over mean free path (right). Half of it comes from under 1.6 THz, and half from paths shorter than 5.5 nm.

Walls a distance L apart add a rate of about v/L to each mode. This is the mean conductivity with them, taking the terms between branches as unchanged, beside that of an isotopically pure crystal.

| T (K) | Large crystal | L = 10 nm | L = 30 nm | L = 100 nm | L = 1,000 nm | No isotopes |
| --- | --- | --- | --- | --- | --- | --- |
| 100 | 2.17 | 0.842 | 1.24 | 1.64 | 2.07 | 2.17 |
| 300 | 0.953 | 0.674 | 0.790 | 0.878 | 0.942 | 0.953 |
| 600 | 0.660 | 0.560 | 0.607 | 0.638 | 0.657 | 0.660 |

#### Convergence

At 300 K, as means over directions in W/(m K):

| Run | Wave vectors | Range of the constants (Å) | As particles | Between branches | Total |
| --- | --- | --- | --- | --- | --- |
| Main | 168 | 6.79 | 0.655 | 0.298 | 0.953 |
| Coarser mesh | 66 | 6.79 | 0.576 | 0.301 | 0.877 |
| Coarser mesh and shorter range | 66 | 5.56 | 0.601 | 0.299 | 0.900 |

The bar below also uses the test against r²SCAN+rVV10 that was made for the thermal expansion, in which the potential's harmonic forces were 0.98 times DFT's, and its anharmonic ones 1.03 times.

The runs' differences give an error bar on the mean at 300 K. Where the finer mesh gives more, what a mesh misses is taken to go as its spacing. The particle part goes as the harmonic constants to the power 3.5, over the square of the cubic ones, and the coherence roughly as the root of the harmonic ones. Scaling each set to match DFT's forces gives the last two rows.

| Source | Arithmetic | Change (W/(m K)) |
| --- | --- | --- |
| Mesh, carried on to an endless one | (0.953 − 0.877)/(∛(168/66) − 1) | 0.208 |
| Range of the constants | 0.900 − 0.877 | 0.023 |
| The potential against DFT, in the particle part | 0.655 × (1.03²/0.98^3.5 − 1) | 0.091 |
| The potential against DFT, in the coherence | 0.298 × (1/√0.98 − 1) | 0.003 |

The root of the sum of their squares is 0.228 W/(m K).

A finite mesh misses the longest sound waves, and relaxation times treat collisions that keep the crystal momentum as if they resisted the flow. Both tend to make the value too low, and leaving out four-phonon scattering and defects makes it too high.

### The polymorph's values

At 300 K the mean is 0.95 ± 0.23 W/(m K). That bar is the mean's alone, and covers the mesh and the range of the third-order constants, and the potential's difference from DFT. It doesn't cover the harmonic supercell's size, four-phonon scattering, the shift of frequencies with temperature or defects, which may matter more.

At 300 K S6 conducts 1.73, 0.600 and 0.536 W/(m K) along its conventional axes a, b and c. Half of its particle part comes from mean free paths under 5.5 nm, and grains of 30 nm would bring the mean down to 0.790 W/(m K).

This is the lattice's part alone. If it is a metal, as in the DFT that relaxed it, the electrons carry heat too and scatter the phonons, and both are left out. The values are for a perfect crystal, and assume that the phase survives at each temperature.



Further known sources of error: the mesh of k-points or wave vectors.

## Inelastic neutron scattering of polymorph S6

The phonons here are calculated in the learned interatomic potential that was used for the structure search.

A neutron that creates a phonon loses that phonon's energy, so the scattering at each momentum transfer Q maps the spectrum. For one mode of angular frequency ω and eigenvector e, the strength is |Σ b·exp(−Q·U·Q/2)·(Q·e)/√m|²·(n + 1)·ħ/(2ω). Σ runs over the primitive cell's N atoms, b is the natural element's coherent scattering length in pymatgen's table, U the atom's mean square displacement, m its mass and n the mode's occupation. The dynamical matrix is taken at Q with the atoms' positions in its phases, so e already holds the phase factor through which the atoms interfere. S(Q, E) is the sum of the strengths in an energy bin, averaged over the directions of Q, and divided by N and by the bin's width. Modes under 0.1 THz are left out.

### Polymorph S6

The phonons are the learned potential's, from a supercell of 1200 atoms. In each of 40 shells of Q, 0.25 1/Å thick, 100 vectors were drawn at random. The table gives S(Q, E) in thousandths of fm² per meV and atom, averaged over ranges of Q in 1/Å. Empty rows are skipped. Below the optical modes the scattering comes from few of the vectors, and is the least sure. Warming fills the low modes, but its thermal factor also weakens every one-phonon line, so the warm spectrum can lie under the cold one at high energies.

| Energy (meV) | 20 K, Q 0 to 2 | 20 K, Q 2 to 4 | 20 K, Q 4 to 6 | 20 K, Q 6 to 8 | 20 K, Q 8 to 10 | 300 K, Q 2 to 10 |
| --- | --- | --- | --- | --- | --- | --- |
| 0.0 to 0.9 | 0.6 | 20.7 | 2.0 | 12.3 | 20.0 | 108.7 |
| 0.9 to 1.8 | 0.8 | 10.7 | 16.2 | 66.0 | 87.6 | 259.7 |
| 1.8 to 2.7 | 1.9 | 17.3 | 50.4 | 70.4 | 134.0 | 311.6 |
| 2.7 to 3.5 | 1.8 | 29.5 | 69.8 | 139.3 | 202.2 | 407.3 |
| 3.5 to 4.4 | 4.8 | 48.9 | 121.4 | 207.7 | 320.0 | 530.8 |
| 4.4 to 5.3 | 5.5 | 47.2 | 117.4 | 217.5 | 356.5 | 476.0 |
| 5.3 to 6.2 | 4.4 | 52.7 | 118.2 | 244.3 | 369.9 | 474.3 |
| 6.2 to 7.1 | 5.2 | 56.2 | 131.0 | 242.0 | 378.9 | 440.5 |
| 7.1 to 8.0 | 6.7 | 67.1 | 174.5 | 328.9 | 498.3 | 540.6 |
| 8.0 to 8.9 | 6.1 | 65.3 | 162.2 | 304.8 | 475.4 | 478.5 |
| 8.9 to 9.8 | 7.1 | 70.3 | 182.9 | 335.0 | 524.3 | 510.9 |
| 9.8 to 10.6 | 8.0 | 73.5 | 196.2 | 355.2 | 527.6 | 495.8 |
| 10.6 to 11.5 | 7.9 | 71.4 | 185.2 | 342.8 | 511.1 | 447.6 |
| 11.5 to 12.4 | 8.3 | 70.7 | 185.8 | 331.6 | 510.9 | 417.6 |
| 12.4 to 13.3 | 7.8 | 62.6 | 163.0 | 300.8 | 457.3 | 351.3 |
| 13.3 to 14.2 | 8.1 | 54.4 | 144.9 | 265.0 | 417.7 | 301.4 |
| 14.2 to 15.1 | 8.7 | 56.7 | 153.2 | 278.1 | 435.9 | 303.0 |
| 15.1 to 16.0 | 8.7 | 53.0 | 141.3 | 261.9 | 412.4 | 273.2 |
| 16.0 to 16.9 | 7.6 | 43.3 | 121.5 | 226.6 | 338.5 | 222.8 |
| 16.9 to 17.7 | 7.4 | 43.5 | 111.5 | 215.4 | 330.7 | 213.7 |
| 17.7 to 18.6 | 5.7 | 30.6 | 81.0 | 152.2 | 232.9 | 148.2 |
| 18.6 to 19.5 | 2.4 | 12.2 | 32.9 | 61.7 | 87.1 | 57.3 |
| 19.5 to 20.4 | 2.1 | 10.8 | 34.2 | 55.6 | 81.0 | 53.0 |
| 20.4 to 21.3 | 1.1 | 5.3 | 13.0 | 23.4 | 42.5 | 23.3 |
| 24.0 to 24.8 | 0.3 | 1.4 | 3.1 | 5.8 | 9.6 | 4.7 |
| 24.8 to 25.7 | 1.0 | 4.7 | 12.8 | 22.9 | 32.5 | 15.4 |
| 25.7 to 26.6 | 0.9 | 4.8 | 11.6 | 20.3 | 29.3 | 14.2 |
| 26.6 to 27.5 | 1.9 | 9.5 | 24.8 | 44.8 | 64.5 | 30.3 |
| 27.5 to 28.4 | 1.7 | 8.3 | 21.3 | 39.2 | 56.8 | 26.3 |
| 28.4 to 29.3 | 3.4 | 16.4 | 40.4 | 73.0 | 103.7 | 50.8 |
| 29.3 to 30.2 | 2.5 | 13.3 | 33.7 | 60.0 | 87.9 | 41.1 |
| 30.2 to 31.0 | 1.5 | 7.5 | 19.3 | 34.4 | 50.3 | 23.9 |
| 31.0 to 31.9 | 0.7 | 2.7 | 7.7 | 13.3 | 20.3 | 9.4 |
| 31.9 to 32.8 | 0.6 | 2.2 | 6.7 | 10.5 | 17.7 | 7.8 |
| 32.8 to 33.7 | 0.3 | 1.4 | 4.4 | 6.7 | 10.1 | 4.7 |
| 33.7 to 34.6 | 0.1 | 0.5 | 1.6 | 2.3 | 3.3 | 1.6 |

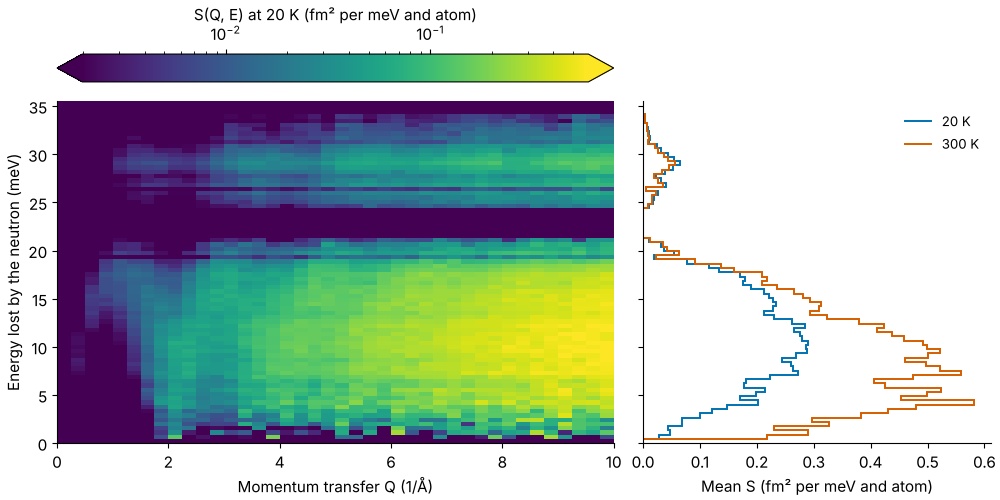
The coherent one-phonon scattering by a powder of S6 at 20 K (left, on a logarithmic scale), and its mean over Q from 2 to 10 1/Å at two temperatures (right). The speckle comes from sampling 100 vectors in each shell of Q.

These are the peaks of the mean spectrum at 20 K. A peak is a bin, 0.44 meV wide, that stands over three combined standard errors above the dip between it and any higher one. The search starts after the first bin that lies wholly above 0.1 THz, and at most the ten highest are listed.

| Energy (meV) | THz | S (fm² per meV and atom) | Standard error of S over ten batches of directions |
| --- | --- | --- | --- |
| 4.2 | 1.02 | 0.2017 | ±0.0052 |
| 5.5 | 1.34 | 0.2149 | ±0.0054 |
| 7.3 | 1.77 | 0.2716 | ±0.0037 |
| 10.4 | 2.52 | 0.2893 | ±0.0033 |
| 12.2 | 2.95 | 0.2838 | ±0.0041 |
| 14.4 | 3.49 | 0.2342 | ±0.0030 |
| 19.7 | 4.77 | 0.0539 | ±0.0018 |
| 25.9 | 6.27 | 0.0271 | ±0.0006 |
| 26.8 | 6.49 | 0.0407 | ±0.0006 |
| 29.1 | 7.02 | 0.0643 | ±0.0012 |

### Limits

The bars cover the sampling alone. Incoherent scattering, absorption, scattering by several phonons and the modes' widths are left out, as is which Q and E an instrument can reach.

## Powder patterns and thermal motion of polymorph S6

DFT here is VASP in r²SCAN+rVV10.

The phonons here are calculated in the learned interatomic potential that was used for the structure search.

A powder pattern is how a laboratory would recognise the phase. The lines' places follow from the cell by Bragg's law, λ = 2d sin θ, and their strengths from the structure factor F = Σ f·exp(−2π² g·U·g)·exp(2πi g·r), summed over the atoms. Here g is the reciprocal vector of length 1/d, r an atom's place, U its tensor of mean square displacements, and f its scattering strength. For X-rays f starts at the atomic number and falls with sin θ/λ, and for neutrons it's a fixed length, which doesn't grow with the atomic number. Both come from standard tables for neutral, natural atoms. The wavelength is set to λ = 1.5406 Å (copper Kα₁) throughout.

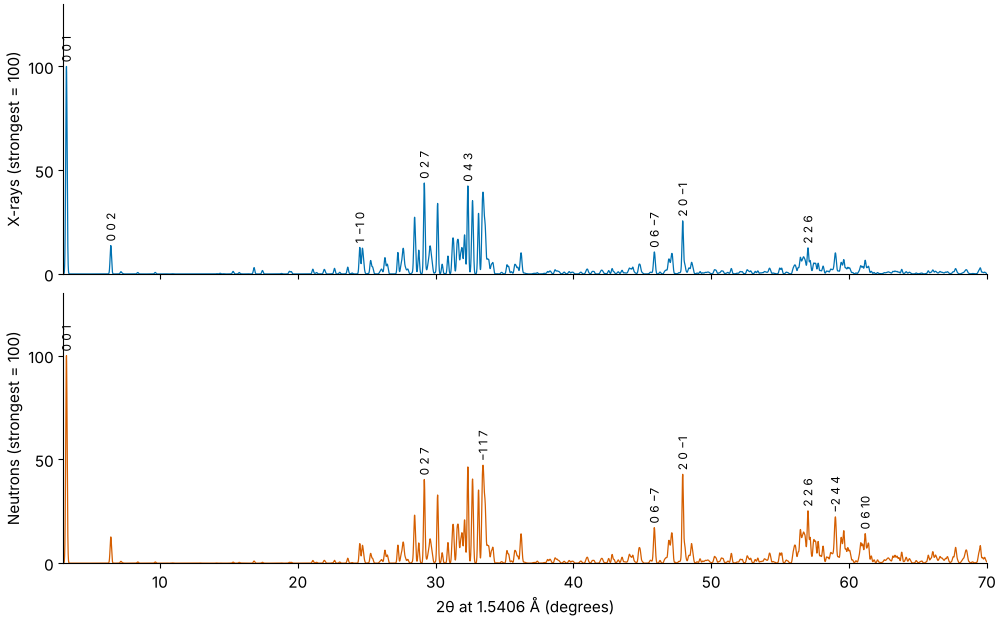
The calculated powder pattern of S6, for X-rays (top) and neutrons (bottom). Lines are given a full width of 0.12°, and some strong peaks are labelled, in the conventional cell of S6, by the reflection that adds the most at their top.

### Polymorph S6

DFT's static cell, in P1, has a = 3.773, b = 12.531 and c = 27.845 Å, with α = 100.8°, β = 93.7° and γ = 90.0°. The thermal strain comes from the learned potential's phonons in twelve strained cells. To first order it is the elastic compliance times Σ E·γ/V, where E is a mode's energy with its zero-point part, γ its Grüneisen tensor and V the volume. At 300 K that gives 0.52%, 0.09% and 0.52% along a, b and c. The cell then has a = 3.793, b = 12.542 and c = 27.990 Å, with α = 100.8°, β = 93.7° and γ = 90.0°, which is 1.1% larger in volume. The fractional coordinates are left as DFT's.

#### Thermal motion

An atom of mass m has U = Σ E·e·e*/(m·ω²), averaged over the mesh's wave vectors and summed over the branches, where E is a mode's energy with its zero-point part and e the atom's part of its eigenvector. These come from the learned potential's harmonic phonons, on a mesh of 22×6×2. A finite mesh misses a little of the longest waves' motion. At 300 K the distinct sites have the following, in Å², with B = 8π²U for the mean.

| Element and Wyckoff letter | x | y | z | Least U | Middle | Greatest | Mean U | B |
| --- | --- | --- | --- | --- | --- | --- | --- | --- |
| Al a | 0.3480 | 0.5240 | 0.8129 | 0.0119 | 0.0133 | 0.0145 | 0.0132 | 1.05 |
| Al a | 0.2741 | 0.6706 | 0.6572 | 0.0106 | 0.0134 | 0.0377 | 0.0205 | 1.62 |
| Al a | 0.2017 | 0.3942 | 0.5049 | 0.0120 | 0.0139 | 0.0150 | 0.0136 | 1.08 |
| Al a | 0.9287 | 0.9175 | 0.9796 | 0.0113 | 0.0128 | 0.0134 | 0.0125 | 0.99 |
| Al a | 0.8471 | 0.0229 | 0.8116 | 0.0116 | 0.0133 | 0.0145 | 0.0131 | 1.04 |
| Al a | 0.7739 | 0.1772 | 0.6577 | 0.0106 | 0.0130 | 0.0318 | 0.0184 | 1.46 |
| Al a | 0.7013 | 0.8996 | 0.5077 | 0.0115 | 0.0138 | 0.0154 | 0.0135 | 1.07 |
| Al a | 0.4291 | 0.4144 | 0.9814 | 0.0115 | 0.0122 | 0.0143 | 0.0127 | 1.00 |
| Sr a | 0.0845 | 0.1756 | 0.2920 | 0.0193 | 0.0207 | 0.0222 | 0.0207 | 1.64 |
| Sr a | 0.5440 | 0.3759 | 0.2036 | 0.0183 | 0.0216 | 0.0292 | 0.0230 | 1.82 |
| Sr a | 0.1427 | 0.4781 | 0.3485 | 0.0178 | 0.0250 | 0.0261 | 0.0229 | 1.81 |
| Sr a | 0.0657 | 0.7192 | 0.2827 | 0.0197 | 0.0261 | 0.0285 | 0.0248 | 1.96 |
| Sr a | 0.5011 | 0.6290 | 0.1416 | 0.0162 | 0.0207 | 0.0285 | 0.0218 | 1.72 |
| Sr a | 0.5344 | 0.9331 | 0.2047 | 0.0194 | 0.0236 | 0.0294 | 0.0241 | 1.91 |
| Y a | 0.4500 | 0.1074 | 0.0240 | 0.0095 | 0.0106 | 0.0115 | 0.0106 | 0.83 |
| Y a | 0.8888 | 0.4696 | 0.8967 | 0.0090 | 0.0109 | 0.0114 | 0.0104 | 0.82 |
| Y a | 0.8652 | 0.7208 | 0.8487 | 0.0094 | 0.0107 | 0.0108 | 0.0103 | 0.81 |
| Y a | 0.3248 | 0.8336 | 0.7657 | 0.0095 | 0.0114 | 0.0114 | 0.0108 | 0.85 |
| Y a | 0.8079 | 0.5850 | 0.7297 | 0.0093 | 0.0113 | 0.0135 | 0.0114 | 0.90 |
| Y a | 0.2740 | 0.3686 | 0.6574 | 0.0108 | 0.0120 | 0.0164 | 0.0131 | 1.03 |
| Y a | 0.7403 | 0.5238 | 0.5854 | 0.0094 | 0.0110 | 0.0144 | 0.0116 | 0.92 |
| Y a | 0.6840 | 0.5571 | 0.4647 | 0.0108 | 0.0115 | 0.0119 | 0.0114 | 0.90 |
| Y a | 0.2215 | 0.7374 | 0.5472 | 0.0098 | 0.0112 | 0.0118 | 0.0109 | 0.86 |
| Y a | 0.0000 | 0.1169 | 0.1274 | 0.0129 | 0.0139 | 0.0151 | 0.0140 | 1.10 |
| Y a | 0.6615 | 0.2712 | 0.4230 | 0.0108 | 0.0118 | 0.0120 | 0.0115 | 0.91 |
| Y a | 0.9706 | 0.3594 | 0.0670 | 0.0102 | 0.0112 | 0.0128 | 0.0114 | 0.90 |
| Y a | 0.4135 | 0.7209 | 0.9484 | 0.0095 | 0.0106 | 0.0107 | 0.0102 | 0.81 |
| Y a | 0.9490 | 0.6048 | 0.0246 | 0.0106 | 0.0109 | 0.0120 | 0.0112 | 0.88 |
| Y a | 0.3880 | 0.9708 | 0.8957 | 0.0091 | 0.0104 | 0.0111 | 0.0102 | 0.81 |
| Y a | 0.3644 | 0.2193 | 0.8475 | 0.0094 | 0.0106 | 0.0106 | 0.0102 | 0.80 |
| Y a | 0.8255 | 0.3352 | 0.7665 | 0.0095 | 0.0115 | 0.0116 | 0.0108 | 0.86 |
| Y a | 0.3075 | 0.0838 | 0.7283 | 0.0094 | 0.0113 | 0.0122 | 0.0110 | 0.87 |
| Y a | 0.7734 | 0.8639 | 0.6566 | 0.0107 | 0.0121 | 0.0172 | 0.0133 | 1.05 |
| Y a | 0.2404 | 0.0248 | 0.5881 | 0.0098 | 0.0109 | 0.0133 | 0.0113 | 0.89 |
| Y a | 0.1795 | 0.0577 | 0.4648 | 0.0099 | 0.0104 | 0.0112 | 0.0105 | 0.83 |
| Y a | 0.7217 | 0.2379 | 0.5483 | 0.0100 | 0.0114 | 0.0118 | 0.0111 | 0.87 |
| Y a | 0.1616 | 0.7827 | 0.4251 | 0.0099 | 0.0112 | 0.0134 | 0.0115 | 0.91 |
| Y a | 0.4699 | 0.8699 | 0.0649 | 0.0102 | 0.0108 | 0.0147 | 0.0119 | 0.94 |
| Y a | 0.9125 | 0.2206 | 0.9468 | 0.0098 | 0.0105 | 0.0106 | 0.0103 | 0.81 |
| Y a | 0.6261 | 0.9705 | 0.3616 | 0.0130 | 0.0135 | 0.0156 | 0.0140 | 1.11 |

| T (K) | Mean U of Al | Mean U of Sr | Mean U of Y |
| --- | --- | --- | --- |
| 0 | 0.0036 | 0.0028 | 0.0020 |
| 100 | 0.0060 | 0.0080 | 0.0042 |
| 200 | 0.0102 | 0.0154 | 0.0077 |
| 300 | 0.0147 | 0.0229 | 0.0113 |
| 400 | 0.0193 | 0.0304 | 0.0150 |
| 600 | 0.0287 | 0.0456 | 0.0225 |
| 900 | 0.0428 | 0.0683 | 0.0336 |

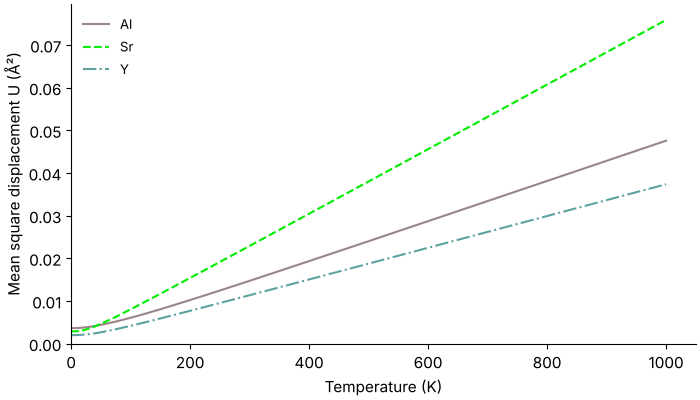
The harmonic mean square displacement along one direction in S6, averaged over directions and over each element's atoms. What remains at 0 K is zero-point motion.

#### The strongest X-ray line, worked through

For 0 0 1, d = 27.4370 Å, so 2θ = 3.22° and sin θ/λ = 0.0182 per Å. Each element's sum is over its atoms in the calculated cell of 40, and holds their phases and thermal factors.

| Element | f (electrons) | Sum, real part | Imaginary part |
| --- | --- | --- | --- |
| Al | 12.92 | −0.349 | −3.842 |
| Sr | 37.81 | 0.153 | 5.450 |
| Y | 38.81 | −0.016 | −6.809 |

Adding f times each sum gives |F| = 107.8 electrons. The line's strength is |F|² times the number of equivalent reflections, 2, times the Lorentz and polarisation factor (1 + cos²2θ)/(sin²θ·cos θ) = 2534.4. Neutrons have the same form without the factor 1 + cos²2θ.

#### Lines

From 2θ = 3.1° to 70°, 291 distinct reflections reach 1% of the strongest for X-rays or for neutrons. These are the 150 strongest. Reflections that overlap are listed apart.

| h k l | d (Å) | 2θ (°) | Equivalents | X-ray F (electrons) | X-ray strength (strongest = 100) | Neutron F (fm) | Neutron strength (strongest = 100) |
| --- | --- | --- | --- | --- | --- | --- | --- |
| 0 0 1 | 27.4370 | 3.22 | 2 | 107.8 | 100.0 | 27.8 | 100.0 |
| 0 0 2 | 13.7185 | 6.44 | 2 | 79.9 | 13.7 | 19.7 | 12.6 |
| 0 2 2 | 5.2631 | 16.83 | 2 | 100.0 | 3.1 | 14.5 | 1.0 |
| 0 0 7 | 3.9196 | 22.67 | 2 | 127.3 | 2.7 | 22.4 | 1.3 |
| 0 2 5 | 3.7623 | 23.63 | 2 | 146.2 | 3.3 | 30.8 | 2.4 |
| 1 −1 0 | 3.6307 | 24.50 | 2 | 182.0 | 4.7 | 38.2 | 3.4 |
| 1 1 −1 | 3.6295 | 24.51 | 2 | 179.8 | 4.6 | 37.7 | 3.3 |
| 0 2 −7 | 3.6291 | 24.51 | 2 | 137.8 | 2.7 | 29.7 | 2.1 |
| 1 1 0 | 3.6047 | 24.68 | 2 | 192.6 | 5.2 | 39.1 | 3.5 |
| −1 1 1 | 3.6031 | 24.69 | 2 | 194.4 | 5.2 | 39.4 | 3.6 |
| 1 1 1 | 3.5209 | 25.27 | 2 | 158.6 | 3.3 | 33.2 | 2.4 |
| −1 1 2 | 3.5169 | 25.30 | 2 | 156.9 | 3.2 | 33.0 | 2.4 |
| 0 2 6 | 3.3810 | 26.34 | 2 | 219.0 | 5.8 | 47.7 | 4.6 |
| 1 −1 3 | 3.3653 | 26.46 | 2 | 149.1 | 2.7 | 33.2 | 2.2 |
| 1 1 −4 | 3.3577 | 26.53 | 2 | 157.0 | 2.9 | 35.0 | 2.4 |
| 0 2 −8 | 3.2680 | 27.27 | 2 | 300.3 | 10.2 | 67.2 | 8.6 |
| 1 1 3 | 3.2267 | 27.62 | 2 | 223.4 | 5.5 | 49.3 | 4.5 |
| −1 1 4 | 3.2196 | 27.68 | 2 | 224.8 | 5.5 | 49.6 | 4.5 |
| 0 4 −2 | 3.1333 | 28.46 | 2 | 450.0 | 20.8 | 100.7 | 17.7 |
| 0 4 −1 | 3.1264 | 28.53 | 2 | 311.0 | 9.9 | 69.2 | 8.3 |
| 0 4 −3 | 3.0998 | 28.78 | 2 | 323.2 | 10.5 | 72.5 | 9.0 |
| 0 2 7 | 3.0576 | 29.18 | 2 | 668.6 | 43.5 | 155.1 | 40.0 |
| 0 4 −4 | 3.0298 | 29.46 | 2 | 186.9 | 3.3 | 42.8 | 3.0 |
| 1 −1 5 | 3.0168 | 29.59 | 2 | 287.2 | 7.8 | 64.1 | 6.7 |
| 1 1 −6 | 3.0081 | 29.67 | 2 | 271.0 | 6.9 | 60.7 | 5.9 |
| 0 4 1 | 2.9991 | 29.77 | 2 | 202.6 | 3.8 | 48.7 | 3.8 |
| 0 2 −9 | 2.9617 | 30.15 | 2 | 611.2 | 33.9 | 144.7 | 32.8 |
| 0 4 −5 | 2.9304 | 30.48 | 2 | 229.5 | 4.7 | 57.2 | 5.0 |
| 0 4 2 | 2.8916 | 30.90 | 2 | 309.6 | 8.3 | 80.2 | 9.6 |
| 1 1 5 | 2.8623 | 31.22 | 2 | 377.8 | 12.0 | 93.8 | 12.9 |
| −1 1 6 | 2.8546 | 31.31 | 2 | 389.1 | 12.7 | 97.0 | 13.7 |
| 1 −1 6 | 2.8324 | 31.56 | 2 | 388.3 | 12.4 | 99.1 | 14.1 |
| 1 1 −7 | 2.8239 | 31.66 | 2 | 386.0 | 12.2 | 98.7 | 13.9 |
| 0 4 −6 | 2.8101 | 31.82 | 2 | 272.1 | 6.0 | 69.5 | 6.8 |
| 1 −3 0 | 2.8009 | 31.93 | 2 | 259.3 | 5.4 | 66.9 | 6.3 |
| 1 3 −1 | 2.8006 | 31.93 | 2 | 263.7 | 5.6 | 67.9 | 6.5 |
| 1 −3 2 | 2.7878 | 32.08 | 2 | 302.8 | 7.3 | 76.4 | 8.1 |
| 1 3 −3 | 2.7849 | 32.11 | 2 | 317.1 | 8.0 | 79.8 | 8.9 |
| 0 2 8 | 2.7831 | 32.14 | 2 | 253.9 | 5.1 | 63.6 | 5.6 |
| 0 4 3 | 2.7664 | 32.34 | 2 | 512.6 | 20.5 | 130.4 | 23.3 |
| 1 3 0 | 2.7654 | 32.35 | 2 | 376.0 | 11.0 | 92.3 | 11.7 |
| −1 3 1 | 2.7644 | 32.36 | 2 | 384.9 | 11.6 | 94.0 | 12.1 |
| 0 0 10 | 2.7437 | 32.61 | 2 | 217.0 | 3.6 | 52.1 | 3.7 |
| 1 −3 3 | 2.7394 | 32.66 | 2 | 499.3 | 19.1 | 127.5 | 21.9 |
| 1 3 −4 | 2.7355 | 32.71 | 2 | 498.8 | 19.0 | 127.8 | 21.9 |
| 1 3 1 | 2.7048 | 33.09 | 2 | 330.2 | 8.1 | 86.8 | 9.9 |
| −1 3 2 | 2.7028 | 33.12 | 2 | 350.1 | 9.1 | 91.8 | 11.1 |
| 0 2 −10 | 2.7015 | 33.13 | 2 | 426.1 | 13.5 | 110.6 | 16.1 |
| 1 1 6 | 2.6817 | 33.39 | 2 | 560.5 | 22.9 | 145.8 | 27.5 |
| 0 4 −7 | 2.6777 | 33.44 | 2 | 360.4 | 9.4 | 92.9 | 11.1 |
| −1 1 7 | 2.6743 | 33.48 | 2 | 555.9 | 22.4 | 144.7 | 27.0 |
| 1 −3 4 | 2.6679 | 33.56 | 2 | 437.8 | 13.8 | 115.2 | 17.0 |
| 1 3 −5 | 2.6631 | 33.63 | 2 | 427.8 | 13.1 | 112.6 | 16.2 |
| 1 −1 7 | 2.6530 | 33.76 | 2 | 292.6 | 6.1 | 75.7 | 7.3 |
| 1 1 −8 | 2.6449 | 33.86 | 2 | 292.4 | 6.0 | 75.7 | 7.2 |
| 0 4 4 | 2.6315 | 34.04 | 2 | 228.6 | 3.7 | 60.9 | 4.6 |
| 1 3 2 | 2.6237 | 34.15 | 2 | 211.6 | 3.1 | 59.2 | 4.4 |
| −1 3 3 | 2.6208 | 34.19 | 2 | 185.9 | 2.4 | 52.6 | 3.4 |
| 0 2 9 | 2.5490 | 35.18 | 2 | 254.6 | 4.2 | 70.4 | 5.8 |
| 0 4 −8 | 2.5403 | 35.30 | 2 | 220.9 | 3.1 | 57.3 | 3.8 |
| 1 1 7 | 2.5102 | 35.74 | 2 | 238.5 | 3.6 | 64.9 | 4.8 |
| −1 1 8 | 2.5032 | 35.84 | 2 | 227.2 | 3.2 | 62.0 | 4.4 |
| 0 0 11 | 2.4943 | 35.98 | 2 | 204.5 | 2.6 | 48.8 | 2.7 |
| 1 −1 8 | 2.4832 | 36.14 | 2 | 221.1 | 3.0 | 60.8 | 4.1 |
| 0 2 −11 | 2.4792 | 36.20 | 2 | 334.2 | 6.8 | 92.7 | 9.6 |
| 1 1 −9 | 2.4757 | 36.26 | 2 | 213.3 | 2.8 | 58.9 | 3.9 |
| 0 0 13 | 2.1105 | 42.81 | 2 | 246.4 | 2.6 | 70.8 | 4.1 |
| 1 −1 11 | 2.0482 | 44.18 | 2 | 230.5 | 2.1 | 56.9 | 2.5 |
| 0 2 12 | 2.0234 | 44.75 | 2 | 302.6 | 3.5 | 84.9 | 5.5 |
| 0 2 −14 | 1.9777 | 45.85 | 2 | 209.7 | 1.6 | 59.3 | 2.6 |
| 0 6 −7 | 1.9775 | 45.85 | 2 | 308.7 | 3.4 | 89.5 | 5.9 |
| 0 6 2 | 1.9772 | 45.86 | 2 | 232.0 | 1.9 | 68.7 | 3.5 |
| 1 5 2 | 1.9756 | 45.90 | 2 | 280.8 | 2.8 | 75.8 | 4.2 |
| −1 5 3 | 1.9743 | 45.93 | 2 | 293.7 | 3.1 | 79.3 | 4.6 |
| 1 −5 7 | 1.9354 | 46.91 | 2 | 373.8 | 4.8 | 101.7 | 7.3 |
| 1 5 −8 | 1.9324 | 46.98 | 2 | 355.7 | 4.3 | 97.0 | 6.6 |
| 0 6 −8 | 1.9281 | 47.10 | 2 | 321.9 | 3.5 | 92.7 | 6.0 |
| 1 5 3 | 1.9257 | 47.16 | 2 | 356.2 | 4.3 | 92.7 | 6.0 |
| −1 5 4 | 1.9240 | 47.20 | 2 | 350.9 | 4.2 | 90.9 | 5.8 |
| 2 0 −1 | 1.8964 | 47.93 | 2 | 883.4 | 25.5 | 250.4 | 42.5 |
| 0 2 13 | 1.8909 | 48.08 | 2 | 319.5 | 3.3 | 92.9 | 5.8 |
| 0 6 −9 | 1.8734 | 48.56 | 2 | 232.4 | 1.7 | 66.8 | 3.0 |
| 0 6 4 | 1.8730 | 48.57 | 2 | 300.0 | 2.8 | 87.7 | 5.1 |
| 0 2 14 | 1.7740 | 51.47 | 2 | 280.2 | 2.2 | 83.0 | 4.1 |
| 0 2 −16 | 1.7383 | 52.61 | 2 | 251.3 | 1.7 | 71.0 | 2.9 |
| −1 5 8 | 1.6879 | 54.30 | 2 | 234.6 | 1.4 | 68.0 | 2.6 |
| 1 −3 14 | 1.6689 | 54.98 | 2 | 333.4 | 2.7 | 92.8 | 4.7 |
| 1 3 −15 | 1.6650 | 55.12 | 2 | 326.6 | 2.5 | 90.9 | 4.5 |
| 1 −5 12 | 1.6400 | 56.03 | 2 | 313.0 | 2.2 | 94.0 | 4.6 |
| 1 5 −13 | 1.6369 | 56.14 | 2 | 319.8 | 2.3 | 96.2 | 4.8 |
| 0 6 −13 | 1.6325 | 56.31 | 2 | 270.2 | 1.7 | 74.5 | 2.9 |
| 1 5 8 | 1.6291 | 56.44 | 2 | 323.3 | 2.4 | 99.4 | 5.1 |
| 1 −1 15 | 1.6283 | 56.47 | 2 | 345.0 | 2.7 | 100.7 | 5.3 |
| 1 3 12 | 1.6282 | 56.47 | 2 | 290.3 | 1.9 | 81.4 | 3.4 |
| −1 5 9 | 1.6268 | 56.52 | 2 | 316.6 | 2.2 | 97.3 | 4.9 |
| −1 3 13 | 1.6250 | 56.59 | 2 | 291.4 | 1.9 | 82.0 | 3.5 |
| 1 1 −16 | 1.6244 | 56.62 | 2 | 355.4 | 2.8 | 103.8 | 5.6 |
| 2 −4 1 | 1.6228 | 56.68 | 2 | 324.3 | 2.3 | 89.8 | 4.2 |
| 2 4 −3 | 1.6219 | 56.71 | 2 | 341.4 | 2.6 | 94.3 | 4.6 |
| 1 −7 2 | 1.6198 | 56.79 | 2 | 250.8 | 1.4 | 75.6 | 2.9 |
| 1 7 −3 | 1.6193 | 56.81 | 2 | 245.5 | 1.3 | 74.1 | 2.8 |
| 2 4 −4 | 1.6170 | 56.90 | 2 | 251.5 | 1.4 | 70.1 | 2.5 |
| 1 −7 1 | 1.6145 | 56.99 | 2 | 326.6 | 2.3 | 98.0 | 4.9 |
| 1 7 −2 | 1.6143 | 57.00 | 2 | 318.4 | 2.2 | 95.4 | 4.7 |
| 0 0 17 | 1.6139 | 57.02 | 2 | 316.7 | 2.2 | 91.2 | 4.2 |
| 2 2 6 | 1.6133 | 57.04 | 2 | 490.4 | 5.3 | 140.6 | 10.1 |
| −2 2 8 | 1.6098 | 57.18 | 2 | 509.3 | 5.7 | 146.2 | 10.9 |
| 1 7 −1 | 1.6038 | 57.41 | 2 | 245.4 | 1.3 | 75.8 | 2.9 |
| 1 −7 0 | 1.6037 | 57.41 | 2 | 244.0 | 1.3 | 74.7 | 2.8 |
| 1 −7 5 | 1.6022 | 57.47 | 2 | 275.9 | 1.6 | 84.1 | 3.6 |
| 1 7 −6 | 1.6010 | 57.52 | 2 | 274.8 | 1.6 | 83.7 | 3.5 |
| 2 −2 8 | 1.5992 | 57.59 | 2 | 439.1 | 4.1 | 128.4 | 8.3 |
| 2 2 −10 | 1.5949 | 57.76 | 2 | 480.0 | 4.9 | 140.5 | 9.9 |
| 2 4 1 | 1.5863 | 58.10 | 2 | 224.3 | 1.1 | 71.7 | 2.6 |
| −2 4 3 | 1.5852 | 58.15 | 2 | 248.3 | 1.3 | 79.0 | 3.1 |
| 1 −5 13 | 1.5797 | 58.37 | 2 | 250.9 | 1.3 | 75.1 | 2.8 |
| 1 5 −14 | 1.5767 | 58.49 | 2 | 241.9 | 1.2 | 72.5 | 2.6 |
| 2 4 2 | 1.5649 | 58.98 | 2 | 393.7 | 3.2 | 122.3 | 7.2 |
| 1 −7 7 | 1.5647 | 58.99 | 2 | 319.1 | 2.1 | 94.6 | 4.3 |
| −2 4 4 | 1.5634 | 59.04 | 2 | 391.2 | 3.1 | 121.5 | 7.1 |
| 1 7 −8 | 1.5631 | 59.05 | 2 | 323.9 | 2.1 | 96.2 | 4.5 |
| 2 −2 9 | 1.5543 | 59.42 | 2 | 350.3 | 2.5 | 109.8 | 5.8 |
| 0 8 −1 | 1.5539 | 59.43 | 2 | 279.2 | 1.6 | 82.7 | 3.3 |
| 1 3 13 | 1.5523 | 59.50 | 2 | 362.3 | 2.6 | 108.1 | 5.6 |
| 2 2 −11 | 1.5500 | 59.60 | 2 | 314.5 | 2.0 | 100.3 | 4.8 |
| −1 3 14 | 1.5493 | 59.63 | 2 | 364.1 | 2.6 | 108.5 | 5.6 |
| 2 −4 6 | 1.5490 | 59.64 | 2 | 279.3 | 1.5 | 87.4 | 3.6 |
| 2 4 −8 | 1.5461 | 59.76 | 2 | 275.1 | 1.5 | 86.2 | 3.5 |
| 1 −1 16 | 1.5458 | 59.78 | 2 | 249.8 | 1.2 | 78.8 | 2.9 |
| 1 1 −17 | 1.5422 | 59.93 | 2 | 236.1 | 1.1 | 75.3 | 2.7 |
| 0 8 0 | 1.5400 | 60.03 | 2 | 265.5 | 1.4 | 73.7 | 2.6 |
| 1 −5 14 | 1.5209 | 60.86 | 2 | 332.4 | 2.1 | 108.5 | 5.4 |
| 1 5 −15 | 1.5180 | 60.99 | 2 | 338.0 | 2.2 | 110.4 | 5.6 |
| 0 6 −15 | 1.5139 | 61.17 | 2 | 328.2 | 2.0 | 95.8 | 4.2 |
| 0 6 10 | 1.5135 | 61.19 | 2 | 390.8 | 2.9 | 115.0 | 6.1 |
| 1 5 10 | 1.5106 | 61.32 | 2 | 316.1 | 1.9 | 103.1 | 4.9 |
| 2 −2 10 | 1.5084 | 61.42 | 2 | 260.9 | 1.3 | 87.3 | 3.5 |
| −1 5 11 | 1.5084 | 61.42 | 2 | 306.2 | 1.7 | 100.3 | 4.6 |
| 2 2 −12 | 1.5041 | 61.61 | 2 | 254.7 | 1.2 | 85.2 | 3.3 |
| 1 −1 17 | 1.4704 | 63.18 | 2 | 258.8 | 1.2 | 85.3 | 3.2 |
| 1 1 −18 | 1.4672 | 63.34 | 2 | 251.8 | 1.1 | 83.3 | 3.0 |
| 1 −5 15 | 1.4640 | 63.49 | 2 | 236.1 | 1.0 | 78.9 | 2.7 |
| 1 5 −16 | 1.4612 | 63.63 | 2 | 229.0 | 0.9 | 76.3 | 2.5 |
| 0 2 18 | 1.4190 | 65.76 | 2 | 285.5 | 1.3 | 89.1 | 3.3 |
| −2 2 13 | 1.3818 | 67.76 | 2 | 250.2 | 0.9 | 83.1 | 2.7 |
| 2 −6 6 | 1.3697 | 68.44 | 2 | 244.5 | 0.9 | 83.4 | 2.7 |
| 2 6 −8 | 1.3677 | 68.55 | 2 | 248.1 | 0.9 | 84.3 | 2.8 |
| 2 −6 7 | 1.3531 | 69.40 | 2 | 258.6 | 1.0 | 86.9 | 2.9 |
| 2 6 −9 | 1.3509 | 69.53 | 2 | 257.1 | 0.9 | 86.8 | 2.9 |
| 0 4 −20 | 1.3507 | 69.54 | 2 | 254.6 | 0.9 | 81.8 | 2.6 |

### Limits

Texture, absorption, anomalous scattering and diffuse scattering are left out.

DFT did not finish relaxing S6, so its peaks' angles, and their shifts in the learned potential's cell, are for a cell that isn't at DFT's minimum.

## Local structure and the atoms' vibrations of polymorph S6

The phonons here are calculated in the learned interatomic potential that was used for the structure search.

Total scattering and X-ray absorption fine structure see distances between atoms, blurred by vibration. Neighbours tend to move together, so the blur is less than their separate motions would give. For two atoms joined by the unit vector d, the mean square relative displacement is σ² = d·U₁·d + d·U₂·d − 2⟨(d·u₁)(d·u₂)⟩, where U is an atom's own mean square displacement and the last term is summed over all the phonons with their phases.

### Polymorph S6

The phonons are the learned potential's, from a supercell of 1200 atoms and a mesh of 22×6×2 wave vectors. Distances are those of its static structure, with no thermal expansion.

#### Near contacts

Each row is a set of contacts that symmetry makes equal, in the first shell of its two elements. Two elements are listed if their shortest distance is within 1.25 times the larger of their nearest-neighbour distances. A shell ends at the widest gap in their distances that begins within 1.35 times the shortest. σ² is in Å². The last column is the share of the two atoms' separate motion at 300 K that their moving together removes.

| Pair | Length (Å) | In the primitive cell | σ² at 20 K | σ² at 100 K | σ² at 200 K | σ² at 300 K | σ² at 450 K | σ² at 600 K | Correlation |
| --- | --- | --- | --- | --- | --- | --- | --- | --- | --- |
| Al–Al | 3.727 | 1 | 0.0067 | 0.0095 | 0.0154 | 0.0219 | 0.0320 | 0.0423 | 8% |
| Al–Al | 3.727 | 1 | 0.0145 | 0.0392 | 0.0743 | 0.1103 | 0.1646 | 0.2191 | −47% |
| Al–Al | 3.727 | 1 | 0.0064 | 0.0092 | 0.0148 | 0.0210 | 0.0306 | 0.0405 | 12% |
| Al–Al | 3.727 | 1 | 0.0064 | 0.0086 | 0.0135 | 0.0191 | 0.0278 | 0.0367 | 16% |
| Al–Al | 3.727 | 1 | 0.0066 | 0.0092 | 0.0147 | 0.0208 | 0.0304 | 0.0402 | 10% |
| Al–Al | 3.727 | 1 | 0.0128 | 0.0318 | 0.0597 | 0.0884 | 0.1318 | 0.1753 | −39% |
| Al–Al | 3.727 | 1 | 0.0063 | 0.0088 | 0.0140 | 0.0199 | 0.0290 | 0.0383 | 13% |
| Al–Al | 3.727 | 1 | 0.0065 | 0.0088 | 0.0138 | 0.0196 | 0.0286 | 0.0377 | 15% |
| Sr–Al | 4.566 | 1 | 0.0068 | 0.0130 | 0.0234 | 0.0343 | 0.0510 | 0.0677 | 2% |
| Sr–Al | 4.638 | 1 | 0.0063 | 0.0110 | 0.0194 | 0.0284 | 0.0420 | 0.0558 | 6% |
| Y–Al | 3.065 | 2 | 0.0041 | 0.0051 | 0.0077 | 0.0108 | 0.0156 | 0.0206 | 69% |
| Y–Al | 3.076 | 2 | 0.0041 | 0.0051 | 0.0078 | 0.0110 | 0.0159 | 0.0210 | 65% |
| Y–Al | 3.078 | 2 | 0.0042 | 0.0054 | 0.0083 | 0.0116 | 0.0169 | 0.0223 | 69% |
| Y–Al | 3.079 | 2 | 0.0038 | 0.0045 | 0.0067 | 0.0093 | 0.0134 | 0.0176 | 58% |
| Y–Al | 3.083 | 2 | 0.0042 | 0.0054 | 0.0083 | 0.0117 | 0.0170 | 0.0225 | 65% |
| Y–Al | 3.084 | 2 | 0.0042 | 0.0053 | 0.0082 | 0.0116 | 0.0168 | 0.0222 | 66% |
| Y–Al | 3.084 | 2 | 0.0042 | 0.0053 | 0.0081 | 0.0114 | 0.0166 | 0.0218 | 63% |
| Y–Al | 3.084 | 2 | 0.0039 | 0.0047 | 0.0070 | 0.0097 | 0.0140 | 0.0184 | 57% |
| Y–Al | 3.089 | 2 | 0.0039 | 0.0047 | 0.0069 | 0.0096 | 0.0139 | 0.0183 | 57% |
| Y–Al | 3.097 | 1 | 0.0040 | 0.0050 | 0.0075 | 0.0105 | 0.0152 | 0.0200 | 59% |
| Y–Al | 3.098 | 1 | 0.0040 | 0.0050 | 0.0075 | 0.0105 | 0.0152 | 0.0200 | 59% |
| Y–Al | 3.100 | 2 | 0.0039 | 0.0048 | 0.0071 | 0.0099 | 0.0144 | 0.0189 | 56% |
| Y–Al | 3.109 | 2 | 0.0040 | 0.0049 | 0.0074 | 0.0103 | 0.0149 | 0.0196 | 56% |
| Y–Al | 3.109 | 2 | 0.0040 | 0.0051 | 0.0077 | 0.0108 | 0.0157 | 0.0207 | 59% |
| Y–Al | 3.110 | 2 | 0.0040 | 0.0049 | 0.0074 | 0.0103 | 0.0149 | 0.0196 | 56% |
| Y–Al | 3.112 | 2 | 0.0040 | 0.0049 | 0.0074 | 0.0103 | 0.0149 | 0.0196 | 55% |
| Y–Al | 3.113 | 2 | 0.0040 | 0.0049 | 0.0074 | 0.0103 | 0.0150 | 0.0197 | 55% |
| Y–Al | 3.113 | 2 | 0.0041 | 0.0051 | 0.0078 | 0.0109 | 0.0158 | 0.0208 | 58% |
| Y–Al | 3.114 | 2 | 0.0040 | 0.0050 | 0.0075 | 0.0105 | 0.0153 | 0.0201 | 56% |
| Y–Al | 3.116 | 2 | 0.0040 | 0.0050 | 0.0075 | 0.0105 | 0.0152 | 0.0201 | 56% |
| Y–Al | 3.128 | 2 | 0.0041 | 0.0051 | 0.0077 | 0.0108 | 0.0157 | 0.0207 | 54% |
| Y–Al | 3.129 | 2 | 0.0041 | 0.0052 | 0.0079 | 0.0111 | 0.0162 | 0.0213 | 55% |
| Y–Al | 3.138 | 2 | 0.0042 | 0.0054 | 0.0084 | 0.0118 | 0.0172 | 0.0227 | 56% |
| Y–Al | 3.146 | 2 | 0.0042 | 0.0052 | 0.0079 | 0.0111 | 0.0161 | 0.0213 | 53% |
| Y–Al | 3.149 | 2 | 0.0043 | 0.0053 | 0.0081 | 0.0114 | 0.0166 | 0.0218 | 52% |
| Y–Al | 3.157 | 2 | 0.0043 | 0.0054 | 0.0083 | 0.0117 | 0.0170 | 0.0224 | 53% |
| Y–Al | 3.172 | 2 | 0.0044 | 0.0056 | 0.0087 | 0.0123 | 0.0179 | 0.0237 | 50% |
| Y–Al | 3.184 | 2 | 0.0044 | 0.0056 | 0.0088 | 0.0124 | 0.0180 | 0.0238 | 49% |
| Y–Al | 3.185 | 2 | 0.0044 | 0.0057 | 0.0089 | 0.0126 | 0.0183 | 0.0242 | 50% |
| Y–Al | 3.198 | 2 | 0.0045 | 0.0060 | 0.0094 | 0.0134 | 0.0195 | 0.0258 | 49% |
| Y–Al | 3.208 | 2 | 0.0046 | 0.0060 | 0.0095 | 0.0135 | 0.0197 | 0.0260 | 46% |
| Y–Al | 3.271 | 1 | 0.0047 | 0.0065 | 0.0105 | 0.0150 | 0.0220 | 0.0291 | 31% |
| Y–Al | 3.272 | 1 | 0.0048 | 0.0066 | 0.0106 | 0.0152 | 0.0222 | 0.0294 | 31% |
| Y–Al | 3.289 | 1 | 0.0048 | 0.0067 | 0.0109 | 0.0155 | 0.0228 | 0.0301 | 28% |
| Y–Al | 3.292 | 1 | 0.0048 | 0.0068 | 0.0111 | 0.0159 | 0.0233 | 0.0308 | 28% |
| Sr–Sr | 3.727 | 1 | 0.0036 | 0.0061 | 0.0109 | 0.0160 | 0.0237 | 0.0315 | 59% |
| Sr–Sr | 3.727 | 1 | 0.0036 | 0.0058 | 0.0103 | 0.0151 | 0.0223 | 0.0297 | 59% |
| Sr–Sr | 3.727 | 1 | 0.0038 | 0.0067 | 0.0120 | 0.0177 | 0.0262 | 0.0349 | 65% |
| Sr–Sr | 3.727 | 1 | 0.0037 | 0.0064 | 0.0114 | 0.0168 | 0.0249 | 0.0331 | 68% |
| Sr–Sr | 3.727 | 1 | 0.0037 | 0.0064 | 0.0115 | 0.0169 | 0.0251 | 0.0333 | 59% |
| Sr–Sr | 3.727 | 1 | 0.0039 | 0.0070 | 0.0127 | 0.0187 | 0.0278 | 0.0370 | 68% |
| Sr–Sr | 3.805 | 1 | 0.0039 | 0.0068 | 0.0123 | 0.0181 | 0.0270 | 0.0358 | 59% |
| Sr–Sr | 3.807 | 1 | 0.0041 | 0.0072 | 0.0131 | 0.0192 | 0.0285 | 0.0379 | 63% |
| Sr–Sr | 3.841 | 1 | 0.0041 | 0.0075 | 0.0136 | 0.0200 | 0.0298 | 0.0395 | 58% |
| Sr–Sr | 3.857 | 1 | 0.0042 | 0.0076 | 0.0139 | 0.0204 | 0.0304 | 0.0404 | 64% |
| Sr–Sr | 3.950 | 1 | 0.0045 | 0.0090 | 0.0166 | 0.0245 | 0.0365 | 0.0486 | 46% |
| Sr–Sr | 3.951 | 1 | 0.0045 | 0.0090 | 0.0166 | 0.0245 | 0.0366 | 0.0486 | 46% |
| Sr–Sr | 4.123 | 2 | 0.0050 | 0.0107 | 0.0201 | 0.0298 | 0.0444 | 0.0591 | 38% |
| Sr–Sr | 4.216 | 2 | 0.0049 | 0.0102 | 0.0191 | 0.0283 | 0.0422 | 0.0561 | 26% |
| Sr–Sr | 4.219 | 2 | 0.0052 | 0.0116 | 0.0219 | 0.0324 | 0.0484 | 0.0644 | 31% |
| Sr–Sr | 4.334 | 1 | 0.0052 | 0.0114 | 0.0215 | 0.0318 | 0.0474 | 0.0631 | 21% |
| Sr–Sr | 4.335 | 1 | 0.0052 | 0.0114 | 0.0215 | 0.0318 | 0.0475 | 0.0632 | 21% |
| Sr–Sr | 4.738 | 1 | 0.0064 | 0.0161 | 0.0309 | 0.0460 | 0.0687 | 0.0914 | 11% |
| Sr–Sr | 4.739 | 1 | 0.0064 | 0.0161 | 0.0309 | 0.0460 | 0.0687 | 0.0915 | 11% |
| Sr–Y | 3.676 | 2 | 0.0036 | 0.0061 | 0.0110 | 0.0161 | 0.0239 | 0.0318 | 47% |
| Sr–Y | 3.684 | 2 | 0.0036 | 0.0063 | 0.0113 | 0.0165 | 0.0245 | 0.0326 | 47% |
| Sr–Y | 3.774 | 1 | 0.0038 | 0.0067 | 0.0121 | 0.0177 | 0.0263 | 0.0350 | 44% |
| Sr–Y | 3.835 | 1 | 0.0039 | 0.0070 | 0.0128 | 0.0188 | 0.0279 | 0.0371 | 39% |
| Sr–Y | 3.885 | 2 | 0.0043 | 0.0083 | 0.0153 | 0.0226 | 0.0337 | 0.0448 | 37% |
| Sr–Y | 3.923 | 1 | 0.0043 | 0.0082 | 0.0151 | 0.0223 | 0.0332 | 0.0441 | 37% |
| Sr–Y | 3.924 | 1 | 0.0043 | 0.0082 | 0.0151 | 0.0223 | 0.0332 | 0.0442 | 37% |
| Sr–Y | 3.937 | 2 | 0.0045 | 0.0088 | 0.0163 | 0.0241 | 0.0359 | 0.0477 | 38% |
| Sr–Y | 3.939 | 1 | 0.0046 | 0.0093 | 0.0173 | 0.0255 | 0.0380 | 0.0506 | 36% |
| Sr–Y | 3.940 | 1 | 0.0046 | 0.0093 | 0.0173 | 0.0255 | 0.0381 | 0.0506 | 36% |
| Sr–Y | 3.983 | 1 | 0.0043 | 0.0086 | 0.0160 | 0.0236 | 0.0351 | 0.0467 | 27% |
| Sr–Y | 3.984 | 1 | 0.0043 | 0.0087 | 0.0160 | 0.0236 | 0.0352 | 0.0468 | 27% |
| Sr–Y | 3.996 | 1 | 0.0043 | 0.0087 | 0.0160 | 0.0237 | 0.0352 | 0.0469 | 28% |
| Sr–Y | 3.998 | 2 | 0.0046 | 0.0096 | 0.0178 | 0.0264 | 0.0393 | 0.0523 | 27% |
| Sr–Y | 4.022 | 1 | 0.0044 | 0.0087 | 0.0161 | 0.0238 | 0.0354 | 0.0471 | 27% |
| Sr–Y | 4.023 | 1 | 0.0044 | 0.0087 | 0.0161 | 0.0238 | 0.0354 | 0.0471 | 27% |
| Sr–Y | 4.039 | 1 | 0.0047 | 0.0102 | 0.0192 | 0.0284 | 0.0423 | 0.0563 | 25% |
| Sr–Y | 4.142 | 2 | 0.0047 | 0.0098 | 0.0182 | 0.0269 | 0.0402 | 0.0534 | 18% |
| Sr–Y | 4.144 | 1 | 0.0048 | 0.0100 | 0.0188 | 0.0278 | 0.0414 | 0.0551 | 18% |
| Sr–Y | 4.300 | 1 | 0.0052 | 0.0116 | 0.0218 | 0.0323 | 0.0482 | 0.0641 | 9% |
| Y–Y | 3.350 | 2 | 0.0028 | 0.0039 | 0.0065 | 0.0094 | 0.0139 | 0.0184 | 55% |
| Y–Y | 3.350 | 2 | 0.0028 | 0.0039 | 0.0065 | 0.0094 | 0.0139 | 0.0184 | 54% |
| Y–Y | 3.368 | 2 | 0.0028 | 0.0040 | 0.0067 | 0.0097 | 0.0143 | 0.0190 | 56% |
| Y–Y | 3.374 | 2 | 0.0028 | 0.0040 | 0.0068 | 0.0098 | 0.0144 | 0.0191 | 54% |
| Y–Y | 3.389 | 1 | 0.0029 | 0.0042 | 0.0072 | 0.0104 | 0.0153 | 0.0203 | 48% |
| Y–Y | 3.406 | 1 | 0.0030 | 0.0046 | 0.0079 | 0.0114 | 0.0169 | 0.0224 | 45% |
| Y–Y | 3.417 | 1 | 0.0030 | 0.0045 | 0.0077 | 0.0112 | 0.0166 | 0.0220 | 44% |
| Y–Y | 3.440 | 2 | 0.0031 | 0.0046 | 0.0079 | 0.0115 | 0.0169 | 0.0225 | 54% |
| Y–Y | 3.442 | 1 | 0.0030 | 0.0046 | 0.0079 | 0.0115 | 0.0169 | 0.0225 | 45% |
| Y–Y | 3.444 | 1 | 0.0031 | 0.0049 | 0.0085 | 0.0124 | 0.0183 | 0.0243 | 46% |
| Y–Y | 3.446 | 1 | 0.0031 | 0.0050 | 0.0087 | 0.0127 | 0.0187 | 0.0249 | 40% |
| Y–Y | 3.450 | 2 | 0.0031 | 0.0046 | 0.0079 | 0.0114 | 0.0169 | 0.0224 | 53% |
| Y–Y | 3.455 | 1 | 0.0031 | 0.0049 | 0.0085 | 0.0124 | 0.0184 | 0.0244 | 40% |
| Y–Y | 3.455 | 1 | 0.0030 | 0.0045 | 0.0078 | 0.0113 | 0.0168 | 0.0222 | 44% |
| Y–Y | 3.459 | 2 | 0.0030 | 0.0044 | 0.0076 | 0.0110 | 0.0163 | 0.0216 | 49% |
| Y–Y | 3.468 | 2 | 0.0030 | 0.0045 | 0.0077 | 0.0112 | 0.0166 | 0.0220 | 48% |
| Y–Y | 3.470 | 2 | 0.0031 | 0.0045 | 0.0078 | 0.0113 | 0.0168 | 0.0222 | 50% |
| Y–Y | 3.475 | 1 | 0.0031 | 0.0047 | 0.0082 | 0.0119 | 0.0177 | 0.0234 | 43% |
| Y–Y | 3.489 | 2 | 0.0031 | 0.0046 | 0.0079 | 0.0114 | 0.0169 | 0.0224 | 48% |
| Y–Y | 3.493 | 1 | 0.0032 | 0.0053 | 0.0093 | 0.0136 | 0.0202 | 0.0268 | 38% |
| Y–Y | 3.507 | 1 | 0.0032 | 0.0051 | 0.0089 | 0.0130 | 0.0193 | 0.0256 | 41% |
| Y–Y | 3.522 | 1 | 0.0033 | 0.0054 | 0.0096 | 0.0140 | 0.0208 | 0.0276 | 35% |
| Y–Y | 3.544 | 1 | 0.0033 | 0.0053 | 0.0093 | 0.0136 | 0.0201 | 0.0267 | 37% |
| Y–Y | 3.572 | 2 | 0.0032 | 0.0051 | 0.0090 | 0.0131 | 0.0195 | 0.0258 | 45% |
| Y–Y | 3.572 | 2 | 0.0032 | 0.0052 | 0.0092 | 0.0134 | 0.0198 | 0.0263 | 45% |
| Y–Y | 3.576 | 2 | 0.0032 | 0.0050 | 0.0088 | 0.0128 | 0.0190 | 0.0252 | 37% |
| Y–Y | 3.580 | 2 | 0.0033 | 0.0052 | 0.0091 | 0.0133 | 0.0196 | 0.0261 | 36% |
| Y–Y | 3.591 | 2 | 0.0032 | 0.0052 | 0.0090 | 0.0132 | 0.0196 | 0.0260 | 43% |
| Y–Y | 3.592 | 2 | 0.0033 | 0.0051 | 0.0089 | 0.0130 | 0.0192 | 0.0255 | 40% |
| Y–Y | 3.600 | 2 | 0.0033 | 0.0053 | 0.0093 | 0.0136 | 0.0201 | 0.0267 | 43% |
| Y–Y | 3.604 | 2 | 0.0033 | 0.0052 | 0.0090 | 0.0132 | 0.0195 | 0.0259 | 34% |
| Y–Y | 3.609 | 1 | 0.0035 | 0.0059 | 0.0106 | 0.0155 | 0.0230 | 0.0305 | 32% |
| Y–Y | 3.613 | 2 | 0.0034 | 0.0056 | 0.0098 | 0.0144 | 0.0213 | 0.0283 | 39% |
| Y–Y | 3.614 | 1 | 0.0035 | 0.0058 | 0.0104 | 0.0152 | 0.0225 | 0.0299 | 30% |
| Y–Y | 3.616 | 2 | 0.0033 | 0.0052 | 0.0092 | 0.0135 | 0.0199 | 0.0265 | 33% |
| Y–Y | 3.626 | 2 | 0.0034 | 0.0056 | 0.0099 | 0.0144 | 0.0214 | 0.0284 | 38% |
| Y–Y | 3.628 | 2 | 0.0035 | 0.0056 | 0.0099 | 0.0145 | 0.0216 | 0.0286 | 38% |
| Y–Y | 3.629 | 2 | 0.0033 | 0.0052 | 0.0092 | 0.0135 | 0.0199 | 0.0265 | 36% |
| Y–Y | 3.630 | 1 | 0.0034 | 0.0057 | 0.0101 | 0.0147 | 0.0218 | 0.0290 | 34% |
| Y–Y | 3.630 | 2 | 0.0035 | 0.0057 | 0.0101 | 0.0147 | 0.0219 | 0.0290 | 38% |
| Y–Y | 3.631 | 1 | 0.0036 | 0.0061 | 0.0108 | 0.0159 | 0.0236 | 0.0313 | 29% |
| Y–Y | 3.636 | 1 | 0.0034 | 0.0055 | 0.0097 | 0.0142 | 0.0210 | 0.0279 | 29% |
| Y–Y | 3.649 | 1 | 0.0034 | 0.0056 | 0.0099 | 0.0145 | 0.0214 | 0.0285 | 29% |
| Y–Y | 3.663 | 2 | 0.0033 | 0.0052 | 0.0091 | 0.0132 | 0.0196 | 0.0260 | 32% |
| Y–Y | 3.670 | 2 | 0.0033 | 0.0052 | 0.0091 | 0.0133 | 0.0197 | 0.0261 | 32% |
| Y–Y | 3.673 | 1 | 0.0034 | 0.0057 | 0.0101 | 0.0147 | 0.0218 | 0.0290 | 26% |
| Y–Y | 3.679 | 1 | 0.0035 | 0.0058 | 0.0104 | 0.0152 | 0.0226 | 0.0300 | 26% |
| Y–Y | 3.683 | 2 | 0.0033 | 0.0053 | 0.0092 | 0.0135 | 0.0200 | 0.0266 | 30% |
| Y–Y | 3.684 | 2 | 0.0033 | 0.0053 | 0.0093 | 0.0136 | 0.0201 | 0.0267 | 30% |
| Y–Y | 3.685 | 2 | 0.0034 | 0.0056 | 0.0100 | 0.0146 | 0.0216 | 0.0287 | 34% |
| Y–Y | 3.686 | 1 | 0.0035 | 0.0059 | 0.0106 | 0.0155 | 0.0230 | 0.0305 | 29% |
| Y–Y | 3.687 | 2 | 0.0036 | 0.0061 | 0.0108 | 0.0159 | 0.0236 | 0.0313 | 36% |
| Y–Y | 3.727 | 1 | 0.0036 | 0.0064 | 0.0115 | 0.0169 | 0.0251 | 0.0333 | 21% |
| Y–Y | 3.727 | 1 | 0.0034 | 0.0055 | 0.0098 | 0.0143 | 0.0213 | 0.0282 | 34% |
| Y–Y | 3.727 | 1 | 0.0037 | 0.0066 | 0.0119 | 0.0174 | 0.0259 | 0.0344 | 18% |
| Y–Y | 3.727 | 1 | 0.0038 | 0.0068 | 0.0123 | 0.0181 | 0.0269 | 0.0358 | 20% |
| Y–Y | 3.727 | 1 | 0.0036 | 0.0063 | 0.0113 | 0.0166 | 0.0246 | 0.0327 | 27% |
| Y–Y | 3.727 | 1 | 0.0038 | 0.0070 | 0.0127 | 0.0187 | 0.0279 | 0.0370 | 13% |
| Y–Y | 3.727 | 1 | 0.0035 | 0.0061 | 0.0110 | 0.0161 | 0.0240 | 0.0318 | 27% |
| Y–Y | 3.727 | 1 | 0.0037 | 0.0065 | 0.0117 | 0.0171 | 0.0254 | 0.0338 | 28% |
| Y–Y | 3.727 | 1 | 0.0038 | 0.0069 | 0.0124 | 0.0183 | 0.0272 | 0.0361 | 22% |
| Y–Y | 3.727 | 1 | 0.0038 | 0.0065 | 0.0117 | 0.0172 | 0.0256 | 0.0340 | 33% |
| Y–Y | 3.727 | 1 | 0.0035 | 0.0059 | 0.0105 | 0.0154 | 0.0229 | 0.0304 | 36% |
| Y–Y | 3.727 | 1 | 0.0037 | 0.0061 | 0.0110 | 0.0161 | 0.0239 | 0.0317 | 37% |
| Y–Y | 3.727 | 1 | 0.0036 | 0.0066 | 0.0119 | 0.0175 | 0.0260 | 0.0345 | 17% |
| Y–Y | 3.727 | 1 | 0.0036 | 0.0062 | 0.0111 | 0.0162 | 0.0241 | 0.0320 | 25% |
| Y–Y | 3.727 | 1 | 0.0034 | 0.0054 | 0.0095 | 0.0139 | 0.0207 | 0.0274 | 33% |
| Y–Y | 3.727 | 1 | 0.0037 | 0.0066 | 0.0119 | 0.0174 | 0.0259 | 0.0344 | 18% |
| Y–Y | 3.727 | 1 | 0.0038 | 0.0068 | 0.0123 | 0.0180 | 0.0268 | 0.0356 | 21% |
| Y–Y | 3.727 | 1 | 0.0036 | 0.0063 | 0.0114 | 0.0167 | 0.0247 | 0.0329 | 26% |
| Y–Y | 3.727 | 1 | 0.0038 | 0.0069 | 0.0125 | 0.0183 | 0.0272 | 0.0362 | 14% |
| Y–Y | 3.727 | 1 | 0.0035 | 0.0062 | 0.0111 | 0.0163 | 0.0242 | 0.0321 | 25% |
| Y–Y | 3.727 | 1 | 0.0037 | 0.0065 | 0.0118 | 0.0173 | 0.0256 | 0.0341 | 23% |
| Y–Y | 3.727 | 1 | 0.0038 | 0.0067 | 0.0122 | 0.0179 | 0.0266 | 0.0353 | 24% |
| Y–Y | 3.727 | 1 | 0.0037 | 0.0064 | 0.0116 | 0.0170 | 0.0252 | 0.0335 | 36% |
| Y–Y | 3.727 | 1 | 0.0038 | 0.0067 | 0.0122 | 0.0179 | 0.0266 | 0.0353 | 39% |
| Y–Y | 3.727 | 1 | 0.0036 | 0.0064 | 0.0116 | 0.0170 | 0.0253 | 0.0336 | 19% |
| Y–Y | 3.727 | 1 | 0.0038 | 0.0065 | 0.0117 | 0.0172 | 0.0255 | 0.0339 | 34% |
| Y–Y | 3.729 | 1 | 0.0038 | 0.0066 | 0.0119 | 0.0175 | 0.0260 | 0.0346 | 32% |
| Y–Y | 3.730 | 1 | 0.0038 | 0.0066 | 0.0119 | 0.0175 | 0.0260 | 0.0346 | 32% |
| Y–Y | 3.745 | 2 | 0.0035 | 0.0060 | 0.0107 | 0.0156 | 0.0232 | 0.0308 | 29% |
| Y–Y | 3.753 | 1 | 0.0037 | 0.0065 | 0.0117 | 0.0172 | 0.0256 | 0.0340 | 21% |
| Y–Y | 3.778 | 1 | 0.0038 | 0.0068 | 0.0122 | 0.0180 | 0.0267 | 0.0355 | 18% |
| Y–Y | 3.794 | 1 | 0.0038 | 0.0067 | 0.0122 | 0.0179 | 0.0265 | 0.0353 | 30% |
| Y–Y | 3.841 | 1 | 0.0040 | 0.0073 | 0.0133 | 0.0196 | 0.0292 | 0.0388 | 27% |
| Y–Y | 3.899 | 1 | 0.0042 | 0.0090 | 0.0167 | 0.0247 | 0.0369 | 0.0490 | −3% |
| Y–Y | 3.974 | 1 | 0.0045 | 0.0105 | 0.0197 | 0.0292 | 0.0436 | 0.0580 | −12% |
| Y–Y | 4.365 | 1 | 0.0047 | 0.0109 | 0.0206 | 0.0305 | 0.0455 | 0.0606 | −11% |
| Y–Y | 4.369 | 1 | 0.0048 | 0.0116 | 0.0219 | 0.0324 | 0.0484 | 0.0644 | −14% |
| Y–Y | 4.376 | 1 | 0.0049 | 0.0117 | 0.0221 | 0.0328 | 0.0490 | 0.0652 | −16% |
| Y–Y | 4.394 | 1 | 0.0047 | 0.0108 | 0.0203 | 0.0301 | 0.0448 | 0.0597 | −11% |

Where a shell is narrow, a measurement sees its thermal σ² and the static variance of its lengths added together. By kind, and split at any gap of over 0.2 Å, these are:

| Pair | Contacts in the primitive cell | Mean length (Å) | Static variance (Å²) | Thermal σ² at 20 K (Å²) | At 300 K | Range of lengths (Å) | Range of σ² at 300 K |
| --- | --- | --- | --- | --- | --- | --- | --- |
| Al–Al | 8 | 3.727 | 0.0000 | 0.0083 | 0.0401 | 3.727 to 3.727 | 0.0191 to 0.1103 |
| Sr–Al | 2 | 4.602 | 0.0013 | 0.0066 | 0.0313 | 4.566 to 4.638 | 0.0284 to 0.0343 |
| Y–Al | 64 | 3.130 | 0.0029 | 0.0042 | 0.0114 | 3.065 to 3.292 | 0.0093 to 0.0159 |
| Sr–Sr from 3.73 Å | 20 | 3.968 | 0.0498 | 0.0044 | 0.0236 | 3.727 to 4.335 | 0.0151 to 0.0324 |
| Sr–Sr from 4.74 Å | 2 | 4.739 | 0.0000 | 0.0064 | 0.0460 | 4.738 to 4.739 | 0.0460 to 0.0460 |
| Sr–Y | 26 | 3.941 | 0.0233 | 0.0043 | 0.0232 | 3.676 to 4.300 | 0.0161 to 0.0323 |
| Y–Y from 3.35 Å | 118 | 3.611 | 0.0164 | 0.0034 | 0.0143 | 3.350 to 3.974 | 0.0094 to 0.0292 |
| Y–Y from 4.37 Å | 4 | 4.376 | 0.0001 | 0.0048 | 0.0315 | 4.365 to 4.394 | 0.0301 to 0.0328 |

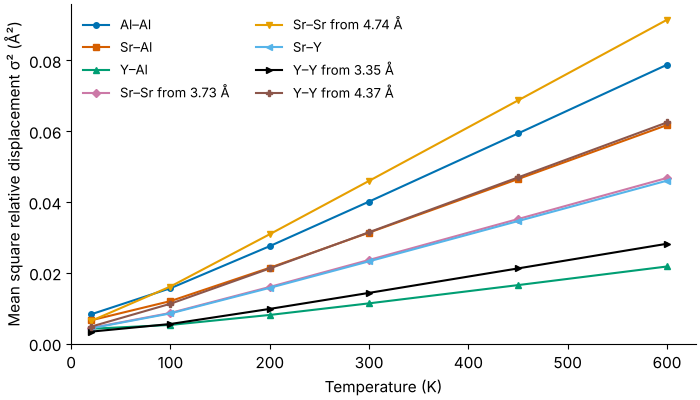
The mean σ² of each kind of near contact in S6. A stiff bond has a small value that rises slowly.

#### Pair distribution

Every pair within 13.5 Å adds a Gaussian of variance σ² at its distance. With ρᵢⱼ(r) the pairs of two elements per Å and per atom, each counted from both of its atoms, ρ the atoms per Å³ and w an element's weight, G(r) = Σ wᵢ·wⱼ·ρᵢⱼ(r)/(⟨w⟩²·r) − 4πr·ρ. Here ρ = 1/31.668. For X-rays w is taken as the atomic number, and for neutrons it is the natural element's scattering length in pymatgen's table. At 300 K, in 1/Å²:

| r (Å) | X-rays | neutrons |
| --- | --- | --- |
| 1.20 | −0.48 | −0.48 |
| 1.30 | −0.52 | −0.52 |
| 1.40 | −0.56 | −0.56 |
| 1.50 | −0.60 | −0.60 |
| 1.60 | −0.63 | −0.63 |
| 1.70 | −0.67 | −0.67 |
| 1.80 | −0.71 | −0.71 |
| 1.90 | −0.75 | −0.75 |
| 2.00 | −0.79 | −0.79 |
| 2.10 | −0.83 | −0.83 |
| 2.20 | −0.87 | −0.87 |
| 2.30 | −0.91 | −0.91 |
| 2.40 | −0.95 | −0.95 |
| 2.50 | −0.99 | −0.99 |
| 2.60 | −1.03 | −1.03 |
| 2.70 | −1.07 | −1.07 |
| 2.80 | −1.09 | −1.08 |
| 2.90 | −0.92 | −0.85 |
| 3.00 | −0.26 | 0.01 |
| 3.10 | 0.38 | 0.84 |
| 3.20 | 0.25 | 0.60 |
| 3.30 | 0.47 | 0.58 |
| 3.40 | 1.58 | 1.54 |
| 3.50 | 2.86 | 2.74 |
| 3.60 | 3.98 | 3.80 |
| 3.70 | 3.98 | 3.77 |
| 3.80 | 2.53 | 2.35 |
| 3.90 | 0.93 | 0.80 |
| 4.00 | 0.03 | −0.05 |
| 4.10 | −0.41 | −0.45 |
| 4.20 | −0.70 | −0.72 |
| 4.30 | −0.95 | −0.95 |
| 4.40 | −1.20 | −1.19 |
| 4.50 | −1.43 | −1.42 |
| 4.60 | −1.60 | −1.59 |
| 4.70 | −1.64 | −1.64 |
| 4.80 | −1.46 | −1.46 |
| 4.90 | −0.97 | −0.96 |
| 5.00 | −0.26 | −0.27 |
| 5.10 | 0.26 | 0.23 |
| 5.20 | 0.28 | 0.24 |
| 5.30 | −0.10 | −0.13 |
| 5.40 | −0.47 | −0.45 |
| 5.50 | −0.66 | −0.56 |
| 5.60 | −0.75 | −0.61 |
| 5.70 | −0.80 | −0.66 |
| 5.80 | −0.84 | −0.72 |
| 5.90 | −0.77 | −0.65 |
| 6.00 | −0.45 | −0.28 |
| 6.10 | 0.27 | 0.47 |
| 6.20 | 1.44 | 1.59 |
| 6.30 | 2.67 | 2.71 |
| 6.40 | 3.43 | 3.37 |
| 6.50 | 3.32 | 3.21 |
| 6.60 | 2.33 | 2.23 |
| 6.70 | 0.97 | 0.90 |
| 6.80 | −0.09 | −0.15 |
| 6.90 | −0.63 | −0.70 |
| 7.00 | −0.92 | −0.99 |
| 7.10 | −1.22 | −1.29 |
| 7.20 | −1.38 | −1.45 |
| 7.30 | −1.18 | −1.26 |
| 7.40 | −0.87 | −0.95 |
| 7.50 | −0.84 | −0.90 |
| 7.60 | −1.11 | −1.13 |
| 7.70 | −1.41 | −1.39 |
| 7.80 | −1.57 | −1.50 |
| 7.90 | −1.51 | −1.43 |
| 8.00 | −1.09 | −1.03 |

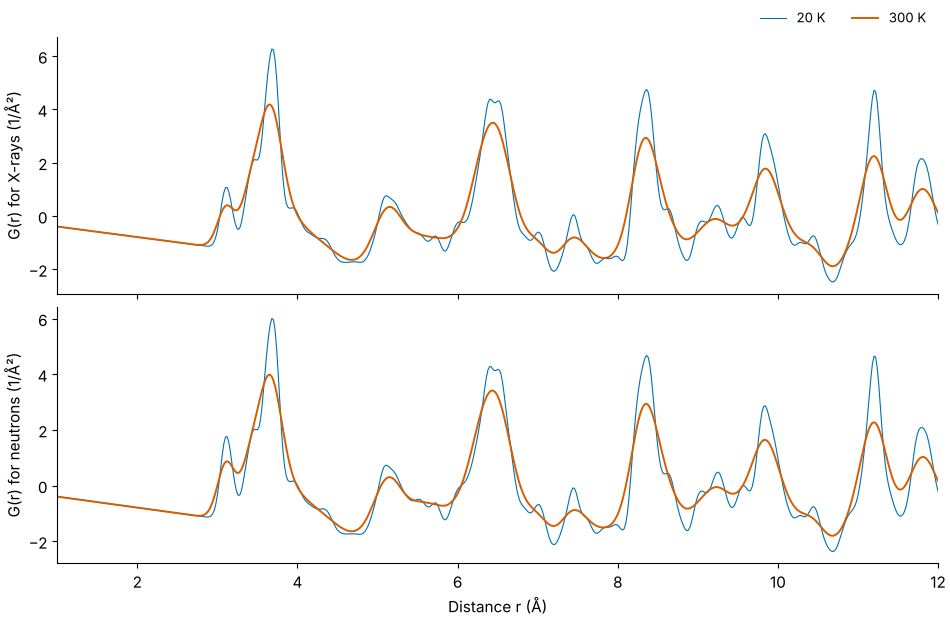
The reduced pair distribution function of S6 at 20 and 300 K, weighted for X-rays and for neutrons. The peaks' widths come from harmonic vibration alone, with no instrument's blur.

#### Kinetic energies and isotopes

An atom's kinetic energy K is half of its share of every mode's energy, and its mean force constant is its mass times its mean square angular frequency. K exceeds the classical 3kT/2 by an amount that, when hot, goes as the force constant over the mass, so among one element's sites the stiffest draws the heavy isotopes most. Modes too soft to count elsewhere are given their classical energy here. For a nominal isotope one unit heavier than the element's mean mass m, whether or not it has one, ln β = (K/kT − 3/2)/(m + 1), to first order in the mass. For the first site below at 300 K that is (42.128/25.852 − 1.5)/(26.98 + 1) = 4.63×10⁻³. Between two phases at equilibrium the difference of their 1000 ln β is the vibrational part of the fractionation, per thousand. In the heaviest elements the nucleus's size matters more.

| Element | Atoms | Nearest neighbour (Å) | K at 20 K (meV) | K at 300 K | K at 600 K | Force constant (N/m) | 1000 ln β at 300 K | At 600 K |
| --- | --- | --- | --- | --- | --- | --- | --- | --- |
| Al | 1 | 3.109 | 19.297 | 42.128 | 79.256 | 73 | 4.63 | 1.17 |
| Al | 1 | 3.078 | 18.809 | 41.986 | 79.183 | 70 | 4.43 | 1.12 |
| Al | 1 | 3.113 | 19.843 | 42.320 | 79.355 | 77 | 4.90 | 1.24 |
| Al | 1 | 3.089 | 19.862 | 42.313 | 79.351 | 77 | 4.89 | 1.24 |
| Al | 1 | 3.110 | 19.412 | 42.168 | 79.276 | 74 | 4.69 | 1.19 |
| Al | 1 | 3.065 | 19.055 | 42.065 | 79.224 | 72 | 4.54 | 1.15 |
| Al | 1 | 3.097 | 20.139 | 42.434 | 79.414 | 80 | 5.05 | 1.28 |
| Al | 1 | 3.079 | 19.576 | 42.225 | 79.306 | 75 | 4.77 | 1.21 |
| Sr | 1 | 3.727 | 7.883 | 39.361 | 77.849 | 41 | 0.25 | 0.06 |
| Sr | 1 | 3.727 | 7.332 | 39.283 | 77.809 | 35 | 0.22 | 0.06 |
| Sr | 1 | 3.684 | 7.920 | 39.373 | 77.855 | 42 | 0.26 | 0.07 |
| Sr | 1 | 3.727 | 7.488 | 39.308 | 77.822 | 37 | 0.23 | 0.06 |
| Sr | 1 | 3.676 | 8.002 | 39.384 | 77.860 | 42 | 0.26 | 0.07 |
| Sr | 1 | 3.727 | 7.806 | 39.353 | 77.845 | 40 | 0.25 | 0.06 |
| Y | 1 | 3.100 | 11.192 | 39.979 | 78.161 | 85 | 0.52 | 0.13 |
| Y | 1 | 3.157 | 10.368 | 39.798 | 78.069 | 73 | 0.44 | 0.11 |
| Y | 1 | 3.113 | 11.098 | 39.957 | 78.150 | 84 | 0.51 | 0.13 |
| Y | 1 | 3.110 | 10.402 | 39.811 | 78.076 | 73 | 0.44 | 0.11 |
| Y | 1 | 3.083 | 10.995 | 39.944 | 78.143 | 83 | 0.50 | 0.13 |
| Y | 1 | 3.065 | 10.153 | 39.773 | 78.057 | 71 | 0.43 | 0.11 |
| Y | 1 | 3.084 | 11.186 | 39.995 | 78.169 | 87 | 0.52 | 0.13 |
| Y | 1 | 3.129 | 10.519 | 39.827 | 78.084 | 75 | 0.45 | 0.11 |
| Y | 1 | 3.114 | 10.405 | 39.810 | 78.076 | 73 | 0.44 | 0.11 |
| Y | 1 | 3.440 | 8.972 | 39.515 | 77.926 | 52 | 0.32 | 0.08 |
| Y | 1 | 3.113 | 9.928 | 39.702 | 78.020 | 66 | 0.40 | 0.10 |
| Y | 1 | 3.208 | 9.709 | 39.647 | 77.992 | 62 | 0.37 | 0.09 |
| Y | 1 | 3.089 | 11.324 | 40.013 | 78.178 | 88 | 0.53 | 0.13 |
| Y | 1 | 3.084 | 10.700 | 39.876 | 78.109 | 78 | 0.47 | 0.12 |
| Y | 1 | 3.146 | 10.517 | 39.831 | 78.086 | 75 | 0.45 | 0.11 |
| Y | 1 | 3.112 | 11.162 | 39.970 | 78.156 | 85 | 0.51 | 0.13 |
| Y | 1 | 3.109 | 10.386 | 39.810 | 78.075 | 73 | 0.44 | 0.11 |
| Y | 1 | 3.084 | 11.004 | 39.945 | 78.144 | 83 | 0.50 | 0.13 |
| Y | 1 | 3.078 | 10.132 | 39.766 | 78.053 | 70 | 0.43 | 0.11 |
| Y | 1 | 3.076 | 11.196 | 40.003 | 78.173 | 87 | 0.53 | 0.13 |
| Y | 1 | 3.128 | 11.090 | 39.944 | 78.143 | 83 | 0.50 | 0.13 |
| Y | 1 | 3.116 | 10.288 | 39.790 | 78.065 | 72 | 0.44 | 0.11 |
| Y | 1 | 3.097 | 10.275 | 39.778 | 78.059 | 71 | 0.43 | 0.11 |
| Y | 1 | 3.172 | 10.007 | 39.720 | 78.029 | 67 | 0.41 | 0.10 |
| Y | 1 | 3.079 | 11.211 | 39.994 | 78.169 | 87 | 0.52 | 0.13 |
| Y | 1 | 3.450 | 8.936 | 39.509 | 77.923 | 52 | 0.31 | 0.08 |

### Limits

The motion is harmonic, so the peaks are symmetric. These values have no error bar of their own. A shell ends at the widest gap in its distances that begins within 1.35 times the shortest. For loose contacts a small change of structure can move that end far, so their counts and means can't be compared between polymorphs. The Al–Al contacts stop at 3.727 Å, and the next is at 4.920 Å. The Sr–Al contacts stop at 4.638 Å, and the next is at 5.894 Å.

## Optical properties of Sr3Y13Al4 in polymorph S6

It is one ordered structure, in space group P1.

#### Set-up

The cell has 40 atoms, and these vectors in Å, which fix the axes x, y and z and all fractional coordinates: a₁ = (3.7731, 0.0000, 0.0000); a₂ = (-0.0055, 12.5307, 0.0000); a₃ = (-1.8092, -5.2037, 27.2945). The ground state is that of r²SCAN+rVV10 in VASP, at 600 eV on a 9×3×2 mesh, with 370 valence electrons.

```
       N       E                     dE             d eps       ncg     rms          rms(c)
DAV:   1    -0.135854981918E+04   -0.13585E+04   -0.41466E+03 19455   0.739E+01    0.134E+02
DAV:   2    -0.522785480623E+04   -0.38693E+04   -0.79080E+04 20835   0.141E+02    0.334E+02
DAV:   3    -0.814707710256E+03    0.44131E+04   -0.10517E+04 19755   0.162E+02    0.313E+02
DAV:   4    -0.109039313733E+04   -0.27569E+03   -0.25034E+03 19920   0.645E+01    0.186E+02
DAV:   5    -0.941502546622E+03    0.14889E+03   -0.19705E+03 20205   0.356E+01    0.132E+02
DAV:   6    -0.106428482468E+04   -0.12278E+03   -0.42479E+03 18810   0.498E+01    0.151E+02
DAV:   7    -0.756348225799E+03    0.30794E+03   -0.61588E+02 18180   0.253E+01    0.108E+02
DAV:   8    -0.750426876250E+03    0.59213E+01   -0.19865E+02 17805   0.119E+01    0.931E+01
DAV:   9    -0.747610545175E+03    0.28163E+01   -0.32225E+01 17445   0.532E+00    0.912E+01
DAV:  10    -0.735349595939E+03    0.12261E+02   -0.99384E+00 16725   0.268E+00    0.835E+01
DAV:  11    -0.724723634443E+03    0.10626E+02   -0.47026E+00 17130   0.243E+00    0.754E+01
DAV:  12    -0.702980565736E+03    0.21743E+02   -0.32640E+01 16620   0.463E+00    0.472E+01
DAV:  13    -0.701526414682E+03    0.14542E+01   -0.14825E+01 17010   0.392E+00    0.468E+01
DAV:  14    -0.702200742727E+03   -0.67433E+00   -0.19362E+00 16860   0.184E+00    0.514E+01
DAV:  15    -0.702133709120E+03    0.67034E-01   -0.93881E-02 17280   0.403E-01    0.505E+01
DAV:  16    -0.703207233152E+03   -0.10735E+01   -0.56151E-01 16965   0.667E-01    0.533E+01
DAV:  17    -0.701203540798E+03    0.20037E+01   -0.36945E+00 16785   0.226E+00    0.482E+01
DAV:  18    -0.699139217115E+03    0.20643E+01   -0.57055E+00 17115   0.291E+00    0.422E+01
DAV:  19    -0.699225774466E+03   -0.86557E-01   -0.21100E+00 16950   0.189E+00    0.443E+01
DAV:  20    -0.699566288568E+03   -0.34051E+00   -0.11006E+00 16095   0.141E+00    0.441E+01
DAV:  21    -0.699945804715E+03   -0.37952E+00   -0.98578E+00 16485   0.295E+00    0.395E+01
DAV:  22    -0.700523133610E+03   -0.57733E+00   -0.19385E+00 16365   0.193E+00    0.418E+01
DAV:  23    -0.700579246476E+03   -0.56113E-01   -0.17394E-01 16395   0.723E-01    0.433E+01
DAV:  24    -0.700679478291E+03   -0.10023E+00   -0.17670E-02 18975   0.156E-01    0.433E+01
DAV:  25    -0.700537357758E+03    0.14212E+00   -0.13587E-01 15720   0.622E-01    0.434E+01
DAV:  26    -0.699531827693E+03    0.10055E+01   -0.14555E+00 15855   0.187E+00    0.431E+01
DAV:  27    -0.699349448792E+03    0.18238E+00   -0.35082E-01 16770   0.908E-01    0.421E+01
DAV:  28    -0.699370319768E+03   -0.20871E-01   -0.80555E-02 16785   0.393E-01    0.423E+01
DAV:  29    -0.699198523384E+03    0.17180E+00   -0.23510E-01 16260   0.512E-01    0.422E+01
DAV:  30    -0.699083697087E+03    0.11483E+00   -0.35522E-01 16530   0.675E-01    0.426E+01
DAV:  31    -0.698988688573E+03    0.95009E-01   -0.60454E-02 16275   0.470E-01    0.424E+01
DAV:  32    -0.698795124206E+03    0.19356E+00   -0.20536E-01 16365   0.432E-01    0.430E+01
DAV:  33    -0.698761327303E+03    0.33797E-01   -0.32631E-02 16815   0.259E-01    0.428E+01
DAV:  34    -0.698764321132E+03   -0.29938E-02   -0.17835E-03 17895   0.740E-02    0.426E+01
DAV:  35    -0.698769774947E+03   -0.54538E-02   -0.42808E-04 13560   0.235E-02    0.426E+01
DAV:  36    -0.698876325079E+03   -0.10655E+00   -0.37905E-02 15885   0.220E-01    0.426E+01
DAV:  37    -0.698944432095E+03   -0.68107E-01   -0.22479E-02 16335   0.224E-01    0.430E+01
DAV:  38    -0.698900323814E+03    0.44108E-01   -0.52059E-03 15375   0.103E-01    0.431E+01
DAV:  39    -0.698940610708E+03   -0.40287E-01   -0.29355E-03 15030   0.809E-02    0.430E+01
DAV:  40    -0.698949052203E+03   -0.84415E-02   -0.10878E-03 15345   0.485E-02    0.430E+01
DAV:  41    -0.698984058883E+03   -0.35007E-01   -0.61487E-03 16035   0.106E-01    0.430E+01
DAV:  42    -0.699013335128E+03   -0.29276E-01   -0.33771E-03 16785   0.944E-02    0.429E+01
DAV:  43    -0.699014681063E+03   -0.13459E-02   -0.35413E-04 16935   0.350E-02    0.430E+01
DAV:  44    -0.699016316612E+03   -0.16355E-02   -0.24075E-05 10785   0.836E-03    0.430E+01
DAV:  45    -0.698963754969E+03    0.52562E-01   -0.33612E-03 15825   0.806E-02    0.431E+01
DAV:  46    -0.698953373162E+03    0.10382E-01   -0.90701E-03 15315   0.152E-01    0.429E+01
DAV:  47    -0.698136203392E+03    0.81717E+00   -0.44150E+00 14655   0.354E+00    0.489E+01
DAV:  48    -0.698071296789E+03    0.64907E-01   -0.54567E-01 16560   0.114E+00    0.456E+01
DAV:  49    -0.698074943101E+03   -0.36463E-02   -0.42062E-02 17280   0.311E-01    0.460E+01
DAV:  50    -0.698018610982E+03    0.56332E-01   -0.30369E-02 15945   0.269E-01    0.460E+01
DAV:  51    -0.698022816085E+03   -0.42051E-02   -0.36858E-01 16530   0.894E-01    0.472E+01
DAV:  52    -0.697943260895E+03    0.79555E-01   -0.76448E-01 16380   0.128E+00    0.460E+01
DAV:  53    -0.697972787832E+03   -0.29527E-01   -0.90305E-02 17190   0.502E-01    0.461E+01
DAV:  54    -0.697983313632E+03   -0.10526E-01   -0.31284E-02 16935   0.293E-01    0.463E+01
DAV:  55    -0.698033779619E+03   -0.50466E-01   -0.11724E-01 16395   0.809E-01    0.467E+01
DAV:  56    -0.698056094474E+03   -0.22315E-01   -0.29305E-02 17040   0.328E-01    0.470E+01
DAV:  57    -0.698038182431E+03    0.17912E-01   -0.14145E-01 15600   0.621E-01    0.467E+01
DAV:  58    -0.697953139916E+03    0.85043E-01   -0.84471E-02 16515   0.487E-01    0.460E+01
DAV:  59    -0.697944445723E+03    0.86942E-02   -0.54775E-02 17265   0.481E-01    0.455E+01
DAV:  60    -0.697931083739E+03    0.13362E-01   -0.61098E-02 16455   0.566E-01    0.450E+01
DAV:  61    -0.697912313305E+03    0.18770E-01   -0.37614E-02 16995   0.387E-01    0.442E+01
DAV:  62    -0.697894681404E+03    0.17632E-01   -0.51803E-02 16860   0.493E-01    0.434E+01
DAV:  63    -0.697872134287E+03    0.22547E-01   -0.31902E-02 16875   0.276E-01    0.434E+01
DAV:  64    -0.697845860983E+03    0.26273E-01   -0.12799E-02 16530   0.252E-01    0.428E+01
DAV:  65    -0.697834815245E+03    0.11046E-01   -0.12065E-02 17235   0.260E-01    0.421E+01
DAV:  66    -0.697835249435E+03   -0.43419E-03   -0.13644E-03 17070   0.681E-02    0.422E+01
DAV:  67    -0.697841027847E+03   -0.57784E-02   -0.65678E-01 15555   0.207E+00    0.389E+01
DAV:  68    -0.697814486998E+03    0.26541E-01   -0.12413E-01 17010   0.645E-01    0.390E+01
DAV:  69    -0.697797940558E+03    0.16546E-01   -0.19048E-02 16245   0.278E-01    0.385E+01
DAV:  70    -0.697787865925E+03    0.10075E-01   -0.11016E-02 16515   0.201E-01    0.379E+01
DAV:  71    -0.697787507089E+03    0.35884E-03   -0.30238E-03 16875   0.103E-01    0.375E+01
DAV:  72    -0.697796954984E+03   -0.94479E-02   -0.50372E-03 15480   0.134E-01    0.374E+01
DAV:  73    -0.697798992473E+03   -0.20375E-02   -0.11243E-03 16545   0.828E-02    0.376E+01
DAV:  74    -0.697798108811E+03    0.88366E-03   -0.71118E-04 15900   0.621E-02    0.373E+01
DAV:  75    -0.697798837767E+03   -0.72896E-03   -0.13198E-04 16890   0.220E-02    0.374E+01
DAV:  76    -0.697803962142E+03   -0.51244E-02   -0.15184E-03 15945   0.877E-02    0.383E+01
DAV:  77    -0.698134059115E+03   -0.33010E+00   -0.22818E+00 15855   0.262E+00    0.286E+01
DAV:  78    -0.697947329229E+03    0.18673E+00   -0.10272E+00 15855   0.141E+00    0.308E+01
DAV:  79    -0.697889983731E+03    0.57345E-01   -0.17695E-01 16680   0.707E-01    0.298E+01
DAV:  80    -0.697831034503E+03    0.58949E-01   -0.87886E-02 16515   0.461E-01    0.276E+01
DAV:  81    -0.697806461784E+03    0.24573E-01   -0.20888E-02 17250   0.276E-01    0.262E+01
DAV:  82    -0.697745417648E+03    0.61044E-01   -0.10922E-01 16095   0.695E-01    0.212E+01
DAV:  83    -0.697730221595E+03    0.15196E-01   -0.22352E-02 16815   0.251E-01    0.196E+01
DAV:  84    -0.697680557344E+03    0.49664E-01   -0.54435E-02 17010   0.530E-01    0.152E+01
DAV:  85    -0.697643629274E+03    0.36928E-01   -0.87807E-02 16725   0.737E-01    0.846E+00
DAV:  86    -0.697636843587E+03    0.67857E-02   -0.41397E-02 15915   0.386E-01    0.817E+00
DAV:  87    -0.697631890387E+03    0.49532E-02   -0.16981E-02 16920   0.322E-01    0.559E+00
DAV:  88    -0.697622304305E+03    0.95861E-02   -0.35101E-02 17220   0.382E-01    0.223E+00
DAV:  89    -0.697621471600E+03    0.83271E-03   -0.11676E-02 16485   0.239E-01    0.170E+00
DAV:  90    -0.697620693185E+03    0.77842E-03   -0.35692E-03 17160   0.128E-01    0.142E+00
DAV:  91    -0.697620198262E+03    0.49492E-03   -0.12177E-03 16485   0.729E-02    0.118E+00
DAV:  92    -0.697619872847E+03    0.32542E-03   -0.89831E-04 17400   0.704E-02    0.102E+00
DAV:  93    -0.697619597286E+03    0.27556E-03   -0.56822E-04 16935   0.643E-02    0.733E-01
DAV:  94    -0.697619320681E+03    0.27660E-03   -0.49245E-04 16200   0.469E-02    0.511E-01
DAV:  95    -0.697619178173E+03    0.14251E-03   -0.42098E-04 17565   0.501E-02    0.223E-01
DAV:  96    -0.697619153918E+03    0.24255E-04   -0.24001E-04 16875   0.285E-02    0.977E-02
DAV:  97    -0.697619154035E+03   -0.11674E-06   -0.44661E-05 10725   0.169E-02
   1 F= -.69761915E+03 E0= -.69750578E+03  d E =-.226754E+00
```

Its density was then held while many empty bands were found on other meshes. ε₂ is the sum of the squared dipoles of all the vertical transitions at each energy, broadened by Gaussians of 0.2 eV, and ε₁ follows from it by the Kramers–Kronig relation. This treats electrons and holes as independent, so it has no excitons, no local fields and no transitions that need a phonon. These are the optical run's main settings.

```
ENCUT = 600
NBANDS = 541
ISMEAR = 0
SIGMA = 0.2
METAGGA = R2SCAN
LUSE_VDW = True
BPARAM = 11.95
CPARAM = 0.0093
ICHARG = 11
LOPTICS = True
OMEGAMAX = 120
NEDOS = 12001
CSHIFT = 0.01
```

#### Convergence

Bands cross the Fermi level, so there is no gap, and the free electrons screen light with a plasma energy ωp, which their velocities at the Fermi level set. The run has no spin. Magnetic order or a larger cell, which it doesn't allow, could open a gap. A run is complete up to its top band's lowest level, measured from the Fermi level, and VASP rounds the number of bands up to suit its processors.

On the 5×2×2 mesh VASP gives this tensor of ωp², in eV²:

```
 plasma frequency squared (from intraband transitions)
       2.983      -0.012      -0.065
      -0.012       0.162       0.020
      -0.065       0.020       0.481
```

On the 6×2×2 mesh VASP gives this tensor of ωp², in eV²:

```
 plasma frequency squared (from intraband transitions)
       4.427       0.029      -0.049
       0.029       0.142       0.014
      -0.049       0.014       0.270
```

On the 7×2×2 mesh VASP gives this tensor of ωp², in eV²:

```
 plasma frequency squared (from intraband transitions)
       3.582      -0.004       0.013
      -0.004       0.145      -0.045
       0.013      -0.045       0.328
```

| Mesh | Distinct points | Bands | Complete to (eV) | ωp² along x (eV²) | Along y | Along z |
| --- | --- | --- | --- | --- | --- | --- |
| 5×2×2 | 12 | 600 | 19.83 | 2.98 | 0.16 | 0.48 |
| 6×2×2 | 16 | 600 | 19.8 | 4.43 | 0.14 | 0.27 |
| 7×2×2 | 16 | 600 | 19.86 | 3.58 | 0.14 | 0.33 |

A metal's sums are rough, so the meshes are averaged. The free electrons add −ωp² / (ω (ω + iγ)) to the tensor, with an assumed damping γ of 0.1 eV. VASP's mean ωp² is 1.391 eV², whose root is 1.18 eV. That is rough, and its filling is smeared by 0.2 eV. The calculation of the carriers, which interpolates the bands to a far denser mesh, gave principal plasma energies of 0.498, 0.821 and 1.596 eV. Those are used from here on, along their own axes: 0.498 eV along (0.00, -0.01, 1.00), 0.821 eV along (0.00, 1.00, 0.01) and 1.596 eV along (1.00, 0.00, 0.00).

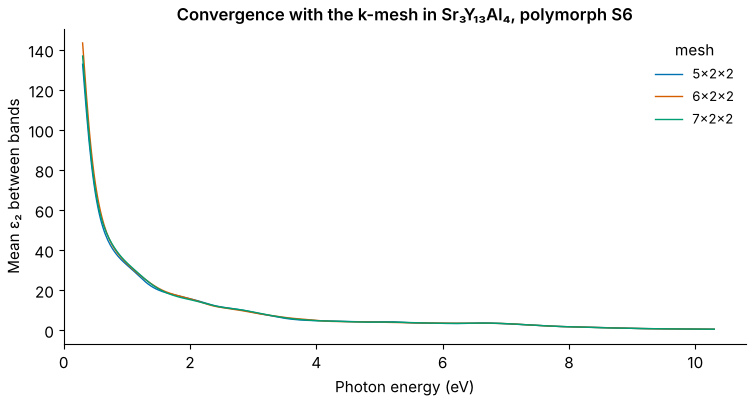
The mean ε₂ of transitions between bands on each k-mesh, as calculated, with no shift and no further smoothing.

#### The spectrum

 These are rows of VASP's imaginary part, every 0.1 eV and then every 0.5, on the 7×2×2 mesh, which has only the transitions between bands.

```
  frequency dependent IMAGINARY DIELECTRIC FUNCTION (independent particle, no local field effects) density-density
     E(ev)      X         Y         Z
    0.100000  100.781705  137.443618  128.954646
    0.200000  133.626931  185.800289  170.056934
    0.300000  113.842145  156.302205  140.664062
    0.400000   85.964715  108.254150   98.873942
    0.500000   66.897800   74.722848   70.082314
    0.600000   55.036774   57.615417   53.936138
    0.700000   47.274448   48.747004   45.130796
    0.800000   42.007570   42.467847   39.725542
    0.900000   38.470802   37.200153   35.687124
    1.000000   36.222548   32.693149   32.298975
    1.100000   34.348032   28.702160   29.416598
    1.200000   31.817023   25.256157   26.953291
    1.300000   28.581882   22.512859   24.701895
    1.400000   25.331517   20.428065   22.581074
    1.500000   22.541179   18.884347   20.747304
    1.600000   20.328951   17.701365   19.278911
    1.700000   18.666717   16.654890   18.153104
    1.800000   17.411598   15.756213   17.279056
    1.900000   16.405271   15.170384   16.439641
    2.000000   15.536262   14.819080   15.529353
    2.100000   14.633965   14.409414   14.649829
    2.200000   13.558870   13.770664   13.900790
    2.300000   12.429135   12.948301   13.284934
    2.400000   11.497745   12.076869   12.789341
    2.500000   10.842391   11.308832   12.401556
    2.600000   10.344952   10.773131   12.063604
    2.700000    9.855447   10.481631   11.684699
    2.800000    9.290643   10.303238   11.179100
    2.900000    8.679680   10.036544   10.489144
    3.000000    8.108280    9.573063    9.652714
    3.100000    7.597284    8.983033    8.827705
    3.200000    7.098725    8.377280    8.127995
    3.300000    6.569650    7.784444    7.534313
    3.400000    6.016615    7.190834    7.020214
    3.500000    5.512041    6.623873    6.587067
    3.600000    5.135165    6.147395    6.195938
    3.700000    4.903433    5.774024    5.818771
    3.800000    4.770783    5.453523    5.482048
    3.900000    4.667074    5.173221    5.192598
    4.000000    4.569932    4.981544    4.930818
    4.100000    4.487658    4.887531    4.714219
    4.200000    4.389953    4.828290    4.572674
    4.300000    4.259734    4.729502    4.502142
    4.400000    4.136051    4.578043    4.470630
    4.500000    4.059792    4.427905    4.414093
    4.600000    4.037499    4.312013    4.282386
    4.700000    4.053942    4.205104    4.105921
    4.800000    4.103312    4.102332    3.962325
    4.900000    4.183139    4.049062    3.915466
    5.000000    4.252703    4.057731    3.954850
    5.100000    4.260984    4.078016    3.980172
    5.200000    4.213383    4.083184    3.908710
    5.300000    4.162072    4.098818    3.743093
    5.400000    4.144312    4.108651    3.541550
    5.500000    4.148565    4.043348    3.380875
    5.600000    4.126541    3.889970    3.299704
    5.700000    4.038617    3.716241    3.284846
    5.800000    3.890220    3.584088    3.313429
    5.900000    3.722183    3.490461    3.366871
    6.000000    3.575357    3.414769    3.430441
    6.100000    3.462178    3.378053    3.496114
    6.200000    3.374493    3.408878    3.548487
    6.300000    3.325999    3.483256    3.575458
    6.400000    3.357391    3.530255    3.597301
    6.500000    3.483952    3.500111    3.635811
    6.600000    3.653832    3.405369    3.667528
    6.700000    3.792660    3.287261    3.646479
    6.800000    3.872621    3.177122    3.552952
    6.900000    3.880802    3.089963    3.394692
    7.000000    3.779519    3.024192    3.198713
    7.100000    3.553198    2.963604    3.009672
    7.200000    3.248024    2.894313    2.849962
    7.300000    2.934526    2.815769    2.709649
    7.400000    2.647546    2.718781    2.582456
    7.500000    2.391928    2.581026    2.458498
    7.600000    2.176717    2.405854    2.317729
    7.700000    2.002660    2.227909    2.158558
    7.800000    1.855434    2.077910    2.001682
    7.900000    1.730665    1.969727    1.872043
    8.000000    1.631477    1.901176    1.775432
    8.100000    1.547152    1.844914    1.691438
    8.200000    1.461071    1.765623    1.596426
    8.300000    1.370059    1.658103    1.485776
    8.400000    1.280799    1.543850    1.372802
    8.500000    1.198625    1.439497    1.269350
    8.600000    1.126296    1.348073    1.179366
    8.700000    1.068351    1.264775    1.104340
    8.800000    1.027651    1.179595    1.042705
    8.900000    0.993317    1.086660    0.989999
    9.000000    0.950932    0.994812    0.941499
    9.100000    0.901070    0.917206    0.895638
    9.200000    0.851508    0.852257    0.855001
    9.300000    0.809062    0.789733    0.821198
    9.400000    0.782010    0.729077    0.791506
    9.500000    0.773372    0.678264    0.762104
    9.600000    0.776048    0.640250    0.730905
    9.700000    0.777474    0.610769    0.698044
    9.800000    0.763172    0.586448    0.664738
    9.900000    0.723246    0.567356    0.631963
   10.000000    0.662638    0.551601    0.602060
   10.100000    0.598517    0.534855    0.576688
   10.200000    0.544092    0.516466    0.553965
   10.300000    0.501722    0.499172    0.531886
   10.500000    0.449018    0.482644    0.485572
   11.000000    0.389979    0.407492    0.387476
   11.500000    0.347690    0.295448    0.326838
   12.000000    0.294477    0.255250    0.252981
   12.500000    0.238613    0.215195    0.208629
   13.000000    0.197281    0.177805    0.187347
   13.500000    0.158926    0.148622    0.163700
   14.000000    0.124839    0.138775    0.144781
   14.500000    0.103258    0.127036    0.123808
   15.000000    0.099848    0.117706    0.108381
   15.500000    0.088551    0.111341    0.098414
   16.000000    0.085979    0.100976    0.087990
   16.500000    0.087694    0.093545    0.079612
   17.000000    0.083174    0.081842    0.075656
   17.500000    0.073699    0.069182    0.070185
   18.000000    0.071686    0.067548    0.067658
   18.500000    0.074871    0.068392    0.072993
   19.000000    0.186655    0.167752    0.168129
   19.500000    0.352517    0.332224    0.296952
```

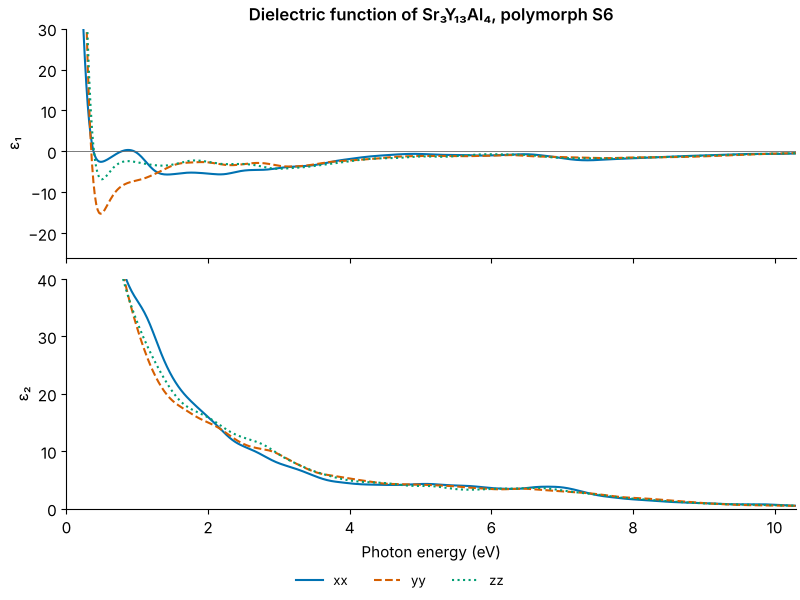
The real (top) and imaginary (bottom) diagonal parts of the dielectric tensor from independent transitions in r²SCAN+rVV10, with the free electrons' term. It is drawn from 0.1 eV, with the scales cut.

The table gives the tensor that results, in the axes above, each value as a mean over 0.02 eV. The complex index is n + ik = √ε, the absorption coefficient is α = 4πk/λ, and the reflectance face on is |(√ε − 1)/(√ε + 1)|². In the table n, k and α are those of the mean of the tensor's diagonal, and R is the mean over its three principal polarisations.

| Energy (eV) | ε₁ xx | ε₁ yy | ε₁ zz | ε₂ xx | ε₂ yy | ε₂ zz | n | k | α (1/µm) | R (%) |
| --- | --- | --- | --- | --- | --- | --- | --- | --- | --- | --- |
| 0.2 | 45.16 | 101.93 | 101.94 | 161.72 | 195.61 | 171.96 | 11.790 | 7.482 | 15.17 | 78.6 |
| 0.3 | 11.38 | 21.05 | 27.23 | 122.65 | 160.13 | 141.94 | 9.024 | 7.845 | 23.85 | 77.7 |
| 0.4 | -1.02 | -10.66 | -1.77 | 88.63 | 111.22 | 99.99 | 6.912 | 7.229 | 29.31 | 75.8 |
| 0.5 | -2.53 | -15.12 | -6.82 | 67.40 | 77.36 | 71.02 | 5.667 | 6.346 | 32.16 | 73.2 |
| 0.6 | -1.75 | -12.38 | -5.23 | 54.66 | 58.49 | 54.74 | 4.994 | 5.603 | 34.07 | 70.3 |
| 0.7 | -0.66 | -9.73 | -3.39 | 46.61 | 47.83 | 45.66 | 4.601 | 5.075 | 36.01 | 67.8 |
| 0.8 | 0.16 | -8.24 | -2.51 | 41.54 | 40.91 | 39.98 | 4.326 | 4.717 | 38.24 | 65.9 |
| 0.9 | 0.32 | -7.51 | -2.39 | 38.35 | 35.71 | 35.85 | 4.098 | 4.470 | 40.78 | 64.5 |
| 1.0 | -0.42 | -7.07 | -2.66 | 36.22 | 31.39 | 32.45 | 3.882 | 4.296 | 43.54 | 63.4 |
| 1.1 | -2.11 | -6.58 | -3.00 | 34.18 | 27.67 | 29.45 | 3.660 | 4.158 | 46.36 | 62.6 |
| 1.2 | -4.03 | -5.89 | -3.27 | 31.45 | 24.54 | 26.80 | 3.431 | 4.021 | 48.91 | 61.7 |
| 1.3 | -5.26 | -5.06 | -3.45 | 28.22 | 22.04 | 24.41 | 3.219 | 3.867 | 50.95 | 60.6 |
| 1.4 | -5.64 | -4.21 | -3.45 | 25.24 | 20.14 | 22.24 | 3.045 | 3.701 | 52.52 | 59.4 |
| 1.5 | -5.57 | -3.44 | -3.22 | 22.83 | 18.78 | 20.34 | 2.913 | 3.545 | 53.89 | 58.1 |
| 1.6 | -5.37 | -2.95 | -2.81 | 20.94 | 17.84 | 18.84 | 2.815 | 3.411 | 55.32 | 56.9 |
| 1.7 | -5.21 | -2.75 | -2.40 | 19.46 | 17.05 | 17.80 | 2.736 | 3.308 | 57.00 | 56.0 |
| 1.8 | -5.19 | -2.67 | -2.21 | 18.23 | 16.26 | 17.11 | 2.662 | 3.231 | 58.94 | 55.3 |
| 1.9 | -5.28 | -2.61 | -2.29 | 17.08 | 15.58 | 16.53 | 2.584 | 3.173 | 61.10 | 54.9 |
| 2.0 | -5.42 | -2.68 | -2.55 | 15.96 | 15.02 | 15.90 | 2.498 | 3.128 | 63.41 | 54.6 |
| 2.1 | -5.57 | -2.92 | -2.86 | 14.80 | 14.43 | 15.14 | 2.396 | 3.086 | 65.69 | 54.5 |
| 2.2 | -5.60 | -3.21 | -3.07 | 13.57 | 13.67 | 14.29 | 2.285 | 3.029 | 67.55 | 54.3 |
| 2.3 | -5.38 | -3.36 | -3.10 | 12.40 | 12.80 | 13.48 | 2.184 | 2.952 | 68.82 | 53.8 |
| 2.4 | -5.00 | -3.31 | -3.06 | 11.50 | 11.96 | 12.85 | 2.109 | 2.870 | 69.81 | 53.0 |
| 2.5 | -4.69 | -3.12 | -3.07 | 10.87 | 11.28 | 12.39 | 2.055 | 2.802 | 71.00 | 52.3 |
| 2.6 | -4.55 | -2.91 | -3.21 | 10.34 | 10.82 | 11.99 | 2.007 | 2.754 | 72.58 | 51.8 |
| 2.7 | -4.52 | -2.81 | -3.48 | 9.77 | 10.54 | 11.57 | 1.951 | 2.723 | 74.51 | 51.7 |
| 2.8 | -4.47 | -2.91 | -3.85 | 9.12 | 10.32 | 11.02 | 1.881 | 2.698 | 76.57 | 51.9 |
| 2.9 | -4.30 | -3.19 | -4.15 | 8.46 | 10.00 | 10.28 | 1.797 | 2.666 | 78.36 | 52.0 |
| 3.0 | -4.06 | -3.50 | -4.24 | 7.92 | 9.47 | 9.46 | 1.709 | 2.618 | 79.61 | 51.9 |
| 3.1 | -3.86 | -3.67 | -4.17 | 7.50 | 8.81 | 8.73 | 1.630 | 2.560 | 80.43 | 51.6 |
| 3.2 | -3.73 | -3.68 | -4.05 | 7.11 | 8.13 | 8.12 | 1.558 | 2.499 | 81.06 | 51.3 |
| 3.3 | -3.64 | -3.60 | -3.93 | 6.69 | 7.51 | 7.55 | 1.488 | 2.436 | 81.48 | 50.9 |
| 3.4 | -3.53 | -3.42 | -3.77 | 6.21 | 6.93 | 7.01 | 1.420 | 2.365 | 81.49 | 50.4 |
| 3.5 | -3.34 | -3.16 | -3.55 | 5.72 | 6.44 | 6.52 | 1.364 | 2.283 | 80.99 | 49.5 |
| 3.6 | -3.05 | -2.86 | -3.33 | 5.27 | 6.09 | 6.12 | 1.325 | 2.199 | 80.23 | 48.3 |
| 3.7 | -2.70 | -2.61 | -3.11 | 4.93 | 5.86 | 5.77 | 1.301 | 2.121 | 79.55 | 46.9 |
| 3.8 | -2.36 | -2.45 | -2.89 | 4.71 | 5.67 | 5.44 | 1.284 | 2.053 | 79.07 | 45.5 |
| 3.9 | -2.08 | -2.33 | -2.65 | 4.56 | 5.47 | 5.15 | 1.270 | 1.992 | 78.73 | 44.3 |
| 4.0 | -1.84 | -2.21 | -2.40 | 4.42 | 5.26 | 4.92 | 1.259 | 1.933 | 78.38 | 43.0 |
| 4.1 | -1.61 | -2.09 | -2.16 | 4.31 | 5.06 | 4.76 | 1.254 | 1.878 | 78.03 | 41.7 |
| 4.2 | -1.39 | -1.98 | -1.95 | 4.24 | 4.87 | 4.66 | 1.254 | 1.830 | 77.88 | 40.4 |
| 4.3 | -1.21 | -1.87 | -1.80 | 4.20 | 4.68 | 4.60 | 1.255 | 1.789 | 77.95 | 39.3 |
| 4.4 | -1.06 | -1.71 | -1.71 | 4.17 | 4.49 | 4.55 | 1.256 | 1.753 | 78.16 | 38.4 |
| 4.5 | -0.93 | -1.53 | -1.67 | 4.15 | 4.37 | 4.47 | 1.258 | 1.720 | 78.46 | 37.5 |
| 4.6 | -0.82 | -1.37 | -1.64 | 4.14 | 4.31 | 4.34 | 1.259 | 1.691 | 78.85 | 36.7 |
| 4.7 | -0.71 | -1.26 | -1.57 | 4.15 | 4.28 | 4.18 | 1.261 | 1.665 | 79.32 | 36.1 |
| 4.8 | -0.63 | -1.19 | -1.45 | 4.18 | 4.25 | 4.04 | 1.266 | 1.642 | 79.87 | 35.4 |
| 4.9 | -0.60 | -1.14 | -1.32 | 4.25 | 4.21 | 3.98 | 1.275 | 1.626 | 80.75 | 34.9 |
| 5.0 | -0.62 | -1.11 | -1.24 | 4.30 | 4.18 | 3.97 | 1.280 | 1.622 | 82.18 | 34.7 |
| 5.1 | -0.70 | -1.11 | -1.23 | 4.32 | 4.14 | 3.96 | 1.274 | 1.624 | 83.96 | 34.8 |
| 5.2 | -0.78 | -1.11 | -1.28 | 4.27 | 4.09 | 3.89 | 1.257 | 1.624 | 85.58 | 35.1 |
| 5.3 | -0.83 | -1.11 | -1.31 | 4.18 | 4.04 | 3.74 | 1.235 | 1.615 | 86.73 | 35.1 |
| 5.4 | -0.85 | -1.13 | -1.26 | 4.10 | 3.98 | 3.56 | 1.214 | 1.598 | 87.46 | 35.0 |
| 5.5 | -0.85 | -1.16 | -1.14 | 4.04 | 3.89 | 3.42 | 1.199 | 1.578 | 87.96 | 34.6 |
| 5.6 | -0.88 | -1.17 | -1.00 | 4.01 | 3.78 | 3.34 | 1.189 | 1.559 | 88.48 | 34.2 |
| 5.7 | -0.94 | -1.15 | -0.87 | 3.95 | 3.67 | 3.32 | 1.181 | 1.543 | 89.12 | 33.8 |
| 5.8 | -1.00 | -1.12 | -0.76 | 3.84 | 3.58 | 3.34 | 1.174 | 1.528 | 89.84 | 33.5 |
| 5.9 | -1.01 | -1.08 | -0.70 | 3.71 | 3.50 | 3.39 | 1.167 | 1.514 | 90.54 | 33.2 |
| 6.0 | -0.97 | -1.04 | -0.68 | 3.59 | 3.43 | 3.44 | 1.163 | 1.500 | 91.20 | 32.9 |
| 6.1 | -0.91 | -0.97 | -0.71 | 3.52 | 3.38 | 3.49 | 1.163 | 1.488 | 92.00 | 32.5 |
| 6.2 | -0.85 | -0.90 | -0.74 | 3.47 | 3.40 | 3.50 | 1.166 | 1.481 | 93.09 | 32.3 |
| 6.3 | -0.78 | -0.90 | -0.77 | 3.45 | 3.45 | 3.50 | 1.171 | 1.480 | 94.53 | 32.2 |
| 6.4 | -0.71 | -0.98 | -0.80 | 3.49 | 3.50 | 3.53 | 1.177 | 1.488 | 96.53 | 32.3 |
| 6.5 | -0.69 | -1.10 | -0.86 | 3.61 | 3.47 | 3.58 | 1.179 | 1.507 | 99.28 | 32.9 |
| 6.6 | -0.78 | -1.19 | -0.99 | 3.74 | 3.39 | 3.62 | 1.169 | 1.534 | 102.59 | 33.8 |
| 6.7 | -0.95 | -1.26 | -1.17 | 3.82 | 3.29 | 3.61 | 1.145 | 1.560 | 105.95 | 35.0 |
| 6.8 | -1.15 | -1.29 | -1.35 | 3.84 | 3.20 | 3.52 | 1.112 | 1.582 | 109.02 | 36.2 |
| 6.9 | -1.38 | -1.33 | -1.50 | 3.81 | 3.11 | 3.37 | 1.074 | 1.598 | 111.78 | 37.4 |
| 7.0 | -1.64 | -1.36 | -1.60 | 3.72 | 3.04 | 3.19 | 1.030 | 1.610 | 114.24 | 38.7 |
| 7.1 | -1.88 | -1.41 | -1.65 | 3.52 | 2.96 | 3.02 | 0.980 | 1.615 | 116.22 | 39.9 |
| 7.2 | -2.06 | -1.46 | -1.67 | 3.24 | 2.87 | 2.86 | 0.928 | 1.611 | 117.55 | 41.1 |
| 7.3 | -2.15 | -1.51 | -1.69 | 2.93 | 2.77 | 2.72 | 0.878 | 1.598 | 118.27 | 42.2 |
| 7.4 | -2.16 | -1.56 | -1.70 | 2.62 | 2.66 | 2.59 | 0.831 | 1.581 | 118.55 | 43.2 |
| 7.5 | -2.09 | -1.62 | -1.73 | 2.36 | 2.53 | 2.46 | 0.786 | 1.559 | 118.48 | 44.1 |
| 7.6 | -1.99 | -1.64 | -1.75 | 2.16 | 2.38 | 2.30 | 0.743 | 1.532 | 118.00 | 44.9 |
| 7.7 | -1.90 | -1.63 | -1.73 | 2.00 | 2.22 | 2.13 | 0.705 | 1.501 | 117.11 | 45.4 |
| 7.8 | -1.82 | -1.59 | -1.68 | 1.86 | 2.07 | 1.97 | 0.672 | 1.465 | 115.85 | 45.7 |
| 7.9 | -1.73 | -1.52 | -1.61 | 1.74 | 1.97 | 1.85 | 0.648 | 1.429 | 114.45 | 45.6 |
| 8.0 | -1.64 | -1.47 | -1.56 | 1.63 | 1.89 | 1.76 | 0.630 | 1.398 | 113.37 | 45.4 |
| 8.1 | -1.57 | -1.45 | -1.52 | 1.55 | 1.84 | 1.67 | 0.614 | 1.374 | 112.84 | 45.5 |
| 8.2 | -1.51 | -1.45 | -1.48 | 1.47 | 1.76 | 1.58 | 0.592 | 1.354 | 112.52 | 45.9 |
| 8.3 | -1.46 | -1.44 | -1.44 | 1.38 | 1.66 | 1.48 | 0.567 | 1.330 | 111.91 | 46.4 |
| 8.4 | -1.39 | -1.42 | -1.40 | 1.29 | 1.57 | 1.39 | 0.543 | 1.303 | 110.93 | 46.9 |
| 8.5 | -1.31 | -1.40 | -1.34 | 1.21 | 1.48 | 1.30 | 0.521 | 1.274 | 109.79 | 47.2 |
| 8.6 | -1.23 | -1.38 | -1.29 | 1.14 | 1.38 | 1.22 | 0.501 | 1.246 | 108.58 | 47.4 |
| 8.7 | -1.16 | -1.36 | -1.23 | 1.10 | 1.28 | 1.14 | 0.482 | 1.217 | 107.28 | 47.6 |
| 8.8 | -1.10 | -1.32 | -1.17 | 1.06 | 1.18 | 1.06 | 0.463 | 1.187 | 105.90 | 47.8 |
| 8.9 | -1.05 | -1.27 | -1.10 | 1.02 | 1.08 | 1.00 | 0.445 | 1.157 | 104.37 | 48.0 |
| 9.0 | -1.01 | -1.21 | -1.04 | 0.97 | 0.98 | 0.94 | 0.428 | 1.125 | 102.63 | 48.2 |
| 9.1 | -0.96 | -1.13 | -0.98 | 0.91 | 0.90 | 0.89 | 0.413 | 1.092 | 100.71 | 48.2 |
| 9.2 | -0.90 | -1.06 | -0.91 | 0.86 | 0.83 | 0.84 | 0.399 | 1.058 | 98.62 | 48.1 |
| 9.3 | -0.84 | -0.99 | -0.85 | 0.81 | 0.77 | 0.81 | 0.389 | 1.022 | 96.31 | 47.7 |
| 9.4 | -0.76 | -0.91 | -0.80 | 0.78 | 0.71 | 0.77 | 0.383 | 0.985 | 93.88 | 46.9 |
| 9.5 | -0.69 | -0.84 | -0.75 | 0.76 | 0.67 | 0.75 | 0.382 | 0.952 | 91.62 | 45.8 |
| 9.6 | -0.64 | -0.77 | -0.70 | 0.77 | 0.63 | 0.72 | 0.384 | 0.923 | 89.76 | 44.6 |
| 9.7 | -0.61 | -0.70 | -0.67 | 0.78 | 0.61 | 0.69 | 0.385 | 0.899 | 88.35 | 43.7 |
| 9.8 | -0.61 | -0.64 | -0.63 | 0.78 | 0.59 | 0.66 | 0.384 | 0.878 | 87.25 | 43.1 |
| 9.9 | -0.62 | -0.58 | -0.58 | 0.75 | 0.57 | 0.63 | 0.379 | 0.859 | 86.20 | 42.8 |
| 10.0 | -0.62 | -0.53 | -0.54 | 0.69 | 0.56 | 0.61 | 0.370 | 0.838 | 84.91 | 42.7 |
| 10.1 | -0.59 | -0.49 | -0.51 | 0.63 | 0.54 | 0.58 | 0.359 | 0.813 | 83.19 | 42.7 |
| 10.2 | -0.55 | -0.45 | -0.47 | 0.57 | 0.52 | 0.55 | 0.350 | 0.784 | 81.02 | 42.5 |
| 10.5 | -0.39 | -0.33 | -0.36 | 0.46 | 0.49 | 0.48 | 0.345 | 0.691 | 73.57 | 39.7 |
| 11.0 | -0.18 | -0.22 | -0.19 | 0.39 | 0.41 | 0.39 | 0.349 | 0.566 | 63.07 | 34.7 |
| 11.5 | -0.05 | -0.06 | -0.04 | 0.35 | 0.30 | 0.32 | 0.372 | 0.434 | 50.58 | 28.2 |
| 12.0 | 0.07 | 0.10 | 0.09 | 0.29 | 0.25 | 0.25 | 0.425 | 0.310 | 37.71 | 20.0 |
| 12.5 | 0.19 | 0.21 | 0.22 | 0.23 | 0.22 | 0.21 | 0.505 | 0.217 | 27.46 | 12.7 |
| 13.0 | 0.30 | 0.32 | 0.33 | 0.19 | 0.18 | 0.19 | 0.586 | 0.159 | 20.95 | 7.7 |
| 13.5 | 0.39 | 0.42 | 0.42 | 0.16 | 0.15 | 0.17 | 0.654 | 0.122 | 16.65 | 4.9 |
| 14.0 | 0.49 | 0.52 | 0.50 | 0.12 | 0.14 | 0.14 | 0.715 | 0.095 | 13.45 | 3.1 |
| 14.5 | 0.58 | 0.60 | 0.59 | 0.10 | 0.13 | 0.12 | 0.770 | 0.076 | 11.13 | 1.9 |
| 15.0 | 0.66 | 0.67 | 0.66 | 0.10 | 0.12 | 0.11 | 0.819 | 0.066 | 9.98 | 1.1 |
| 15.5 | 0.74 | 0.74 | 0.73 | 0.09 | 0.11 | 0.10 | 0.860 | 0.058 | 9.12 | 0.7 |
| 16.0 | 0.81 | 0.80 | 0.80 | 0.09 | 0.10 | 0.09 | 0.899 | 0.052 | 8.38 | 0.4 |
| 16.5 | 0.87 | 0.86 | 0.87 | 0.09 | 0.09 | 0.08 | 0.932 | 0.047 | 7.78 | 0.2 |
| 17.0 | 0.93 | 0.93 | 0.94 | 0.08 | 0.08 | 0.08 | 0.967 | 0.041 | 7.13 | 0.1 |
| 17.5 | 1.01 | 1.00 | 1.01 | 0.07 | 0.07 | 0.07 | 1.003 | 0.036 | 6.34 | 0.0 |
| 18.0 | 1.09 | 1.08 | 1.09 | 0.07 | 0.07 | 0.07 | 1.043 | 0.033 | 5.97 | 0.1 |
| 18.5 | 1.21 | 1.19 | 1.20 | 0.07 | 0.07 | 0.07 | 1.096 | 0.033 | 6.15 | 0.2 |
| 19.0 | 1.34 | 1.33 | 1.32 | 0.19 | 0.17 | 0.17 | 1.156 | 0.077 | 14.80 | 0.7 |
| 19.5 | 1.33 | 1.31 | 1.31 | 0.35 | 0.33 | 0.30 | 1.157 | 0.141 | 27.84 | 1.0 |

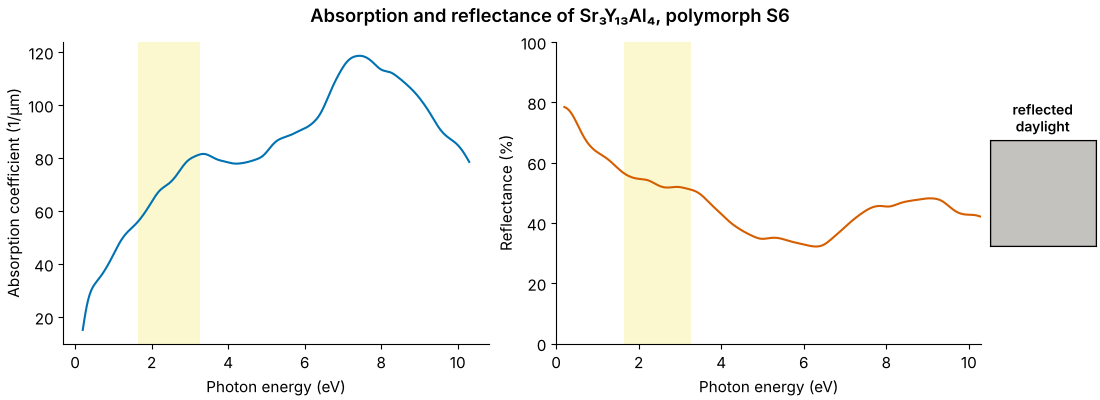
The absorption coefficient of the mean permittivity (left), and the reflectance face on as a mean over polarisations, smoothed by 0.05 eV (middle). Yellow marks the visible range. The square is the colour of reflected daylight.

Reflected daylight has the CIELAB coordinates L* 78, a* 0, b* 2, which is light grey.

#### Energy loss and films

A fast electron loses energy in proportion to −Im(1/ε), which peaks at a plasmon, where ε₁ passes through zero. A peak at which ε₁ stays far from zero comes from transitions between bands, and the main plasmon can lie above the range shown. Local fields, which are left out, move such peaks.

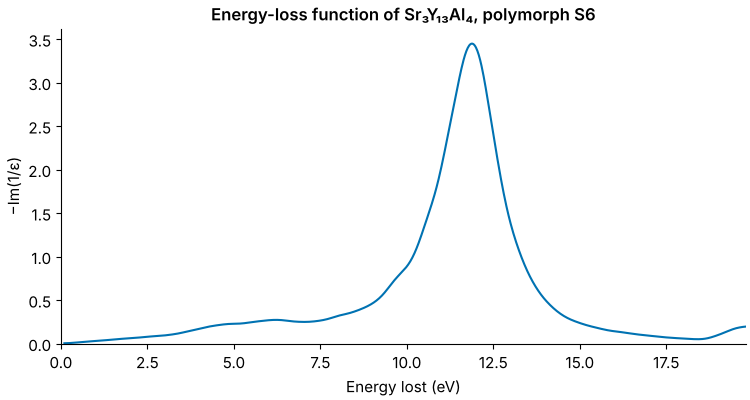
The loss function of the mean permittivity, as fast electrons would see it at small angles, smoothed by 0.1 eV.

| Peak (eV) | −Im(1/ε) | ε₁ there | ε₂ there |
| --- | --- | --- | --- |
| 11.88 | 3.45 | 0.05 | 0.28 |

A free-standing film of thickness d passes the share |(1 − r²) e^(iδ) / (1 − r² e^(2iδ))|² of the light, with r = (√ε − 1)/(√ε + 1) and δ = 2π √ε d/λ. The table gives it in %, for the mean permittivity.

| Wavelength (nm) | 5 nm | 20 nm | 50 nm |
| --- | --- | --- | --- |
| 193 | 59.2 | 15.6 | 0.9 |
| 248 | 61.8 | 19.0 | 1.8 |
| 355 | 59.7 | 16.9 | 1.7 |
| 405 | 54.9 | 14.3 | 1.4 |
| 486 | 52.9 | 14.1 | 1.8 |
| 589 | 51.0 | 13.5 | 2.0 |
| 656 | 51.0 | 13.9 | 2.3 |
| 1064 | 49.3 | 13.3 | 2.8 |
| 1550 | 50.0 | 14.0 | 3.4 |
| 2500 | 47.0 | 12.3 | 3.0 |

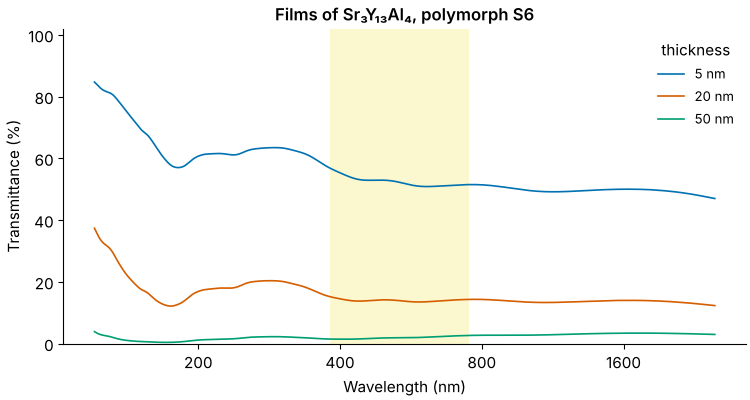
The transmittance of free-standing films of fine grains. Yellow marks the visible range.

#### Error bars

Each value was found again on each mesh alone. Its error bar is their standard deviation. The meshes are close to each other, and all have the same count along a₂ and a₃, so that covers only part of the sampling's error, and not the smearing, the functional or the assumed damping. Every mesh has the carriers' plasma energies, whose own error is left out.

|  | Value | 5×2×2 | 6×2×2 | 7×2×2 | ± |
| --- | --- | --- | --- | --- | --- |
| Reflectance at 193 nm (%) | 32.4 | 31.8 | 33.1 | 32.3 | 0.6 |
| Reflectance at 450 nm (%) | 51.8 | 51.8 | 52.0 | 51.5 | 0.3 |
| Reflectance at 589 nm (%) | 54.5 | 54.2 | 55.3 | 54.1 | 0.7 |
| Reflectance at 1550 nm (%) | 65.9 | 65.3 | 66.4 | 65.9 | 0.6 |

#### Limits

n, k, α, the loss function and the films use the plain mean of ε, which is rough wherever ε₁ has unlike signs along the axes.



## Fermi surface and conduction of Sr3Y13Al4 (S6)

The bands are VASP's, in r²SCAN, with a Hubbard U where the polymorph has one.

The values are those of state S6, which stands for the polymorph.

The cell, in Å, is the one relaxed in r²SCAN+rVV10, with 40 atoms. Tensors are in its Cartesian frame.

```
    3.7731     0.0000     0.0000
   -0.0055    12.5307     0.0000
   -1.8092    -5.2037    27.2945
```

The density was found in r²SCAN without spin polarisation or U, in VASP, with plane waves to 500 eV on an 8×3×2 mesh. The density didn't settle in a first try, of 100 steps. The levels were then calculated on an 18×6×4 mesh, at 220 distinct points, and BoltzTraP2's Fourier series carried them to a 135×45×21 one. All that took 9636 s on 60 CPUs (AMD EPYC). These are the levels of the 8 bands that come nearest to the Fermi level, in eV from VASP's value of it, at the 120 points where one is nearest.

| k | Band 180 | Band 181 | Band 182 | Band 183 | Band 184 | Band 185 | Band 187 | Band 188 |
| --- | --- | --- | --- | --- | --- | --- | --- | --- |
| (0.056, 0.167, 0) | −0.047 | 0.000 | 0.052 | 0.113 | 0.170 | 0.231 | 0.346 | 0.361 |
| (0.111, 0, 0.25) | −0.092 | −0.013 | 0.000 | 0.059 | 0.103 | 0.163 | 0.281 | 0.330 |
| (−0.111, 0, 0.25) | −0.089 | −0.012 | 0.000 | 0.056 | 0.096 | 0.166 | 0.268 | 0.331 |
| (0.056, 0.333, 0.25) | −0.026 | 0.000 | 0.056 | 0.110 | 0.186 | 0.213 | 0.318 | 0.396 |
| (0.278, −0.167, 0.25) | −0.281 | −0.232 | −0.193 | −0.152 | −0.095 | −0.078 | −0.044 | 0.000 |
| (−0.056, 0.167, 0.5) | −0.054 | 0.000 | 0.062 | 0.122 | 0.173 | 0.230 | 0.352 | 0.374 |
| (−0.056, 0.167, 0) | −0.050 | 0.001 | 0.054 | 0.114 | 0.168 | 0.231 | 0.345 | 0.365 |
| (0.111, 0.333, 0) | −0.094 | −0.060 | 0.001 | 0.029 | 0.113 | 0.138 | 0.225 | 0.280 |
| (0.333, 0.333, 0) | −0.301 | −0.247 | −0.233 | −0.203 | −0.158 | −0.122 | −0.065 | −0.001 |
| (−0.333, 0, 0.25) | −0.266 | −0.235 | −0.223 | −0.203 | −0.117 | −0.103 | −0.034 | −0.001 |
| (0.222, 0.167, 0.25) | −0.239 | −0.191 | −0.122 | −0.117 | −0.069 | −0.001 | 0.057 | 0.070 |
| (0.056, −0.167, 0.25) | −0.061 | −0.001 | 0.063 | 0.126 | 0.168 | 0.224 | 0.347 | 0.377 |
| (−0.056, −0.167, 0.25) | −0.059 | −0.001 | 0.062 | 0.123 | 0.167 | 0.224 | 0.346 | 0.375 |
| (0.278, 0, 0.5) | −0.228 | −0.208 | −0.173 | −0.124 | −0.116 | −0.084 | −0.014 | −0.001 |
| (0.056, 0.167, 0.5) | −0.058 | −0.001 | 0.062 | 0.125 | 0.174 | 0.226 | 0.351 | 0.376 |
| (−0.389, 0.167, 0.5) | −0.327 | −0.289 | −0.250 | −0.203 | −0.187 | −0.111 | −0.026 | −0.001 |
| (−0.222, 0.167, 0.5) | −0.241 | −0.187 | −0.128 | −0.118 | −0.066 | −0.001 | 0.053 | 0.071 |
| (0.111, 0, 0) | −0.086 | −0.015 | 0.002 | 0.059 | 0.085 | 0.167 | 0.254 | 0.331 |
| (0.389, 0.167, 0) | −0.332 | −0.288 | −0.248 | −0.214 | −0.179 | −0.112 | −0.021 | −0.002 |
| (0, 0.333, 0) | −0.002 | 0.018 | 0.057 | 0.112 | 0.210 | 0.262 | 0.329 | 0.437 |
| (−0.056, 0.333, 0) | −0.025 | −0.002 | 0.047 | 0.092 | 0.191 | 0.230 | 0.299 | 0.405 |
| (0.278, 0, 0.25) | −0.229 | −0.206 | −0.175 | −0.126 | −0.116 | −0.084 | −0.013 | 0.002 |
| (−0.278, 0.167, 0.25) | −0.261 | −0.242 | −0.198 | −0.149 | −0.103 | −0.080 | −0.025 | 0.002 |
| (−0.111, 0.333, 0.25) | −0.088 | −0.056 | 0.002 | 0.032 | 0.108 | 0.135 | 0.234 | 0.279 |
| (0.111, 0.5, 0.25) | −0.104 | −0.057 | −0.002 | 0.018 | 0.063 | 0.115 | 0.207 | 0.280 |
| (0.333, −0.333, 0.25) | −0.277 | −0.254 | −0.238 | −0.192 | −0.144 | −0.109 | −0.055 | 0.002 |
| (−0.333, −0.167, 0.25) | −0.292 | −0.228 | −0.207 | −0.177 | −0.150 | −0.119 | −0.036 | 0.002 |
| (0.111, 0, 0.5) | −0.092 | −0.018 | 0.002 | 0.062 | 0.109 | 0.163 | 0.293 | 0.328 |
| (0.278, 0.167, 0.5) | −0.281 | −0.235 | −0.192 | −0.154 | −0.092 | −0.075 | −0.045 | 0.002 |
| (0.111, 0.5, 0.5) | −0.092 | −0.049 | 0.002 | 0.020 | 0.050 | 0.112 | 0.201 | 0.284 |
| (0.333, 0, 0) | −0.262 | −0.238 | −0.222 | −0.203 | −0.119 | −0.107 | −0.040 | 0.003 |
| (−0.278, 0, 0.25) | −0.236 | −0.208 | −0.169 | −0.130 | −0.109 | −0.085 | −0.017 | 0.003 |
| (−0.056, 0.333, 0.25) | −0.024 | −0.003 | 0.053 | 0.104 | 0.187 | 0.220 | 0.318 | 0.395 |
| (0.222, −0.333, 0.25) | −0.309 | −0.229 | −0.204 | −0.164 | −0.106 | −0.071 | 0.003 | 0.033 |
| (0.444, −0.333, 0.25) | −0.390 | −0.340 | −0.291 | −0.239 | −0.198 | −0.165 | −0.072 | 0.003 |
| (−0.222, −0.167, 0.25) | −0.235 | −0.183 | −0.145 | −0.126 | −0.062 | −0.003 | 0.060 | 0.071 |
| (−0.167, −0.167, 0.25) | −0.152 | −0.132 | −0.064 | −0.054 | −0.003 | 0.081 | 0.157 | 0.175 |
| (−0.333, 0.167, 0.5) | −0.273 | −0.230 | −0.201 | −0.178 | −0.161 | −0.127 | −0.060 | 0.003 |
| (−0.222, 0.333, 0.5) | −0.300 | −0.227 | −0.177 | −0.142 | −0.116 | −0.099 | −0.003 | 0.030 |
| (0.333, 0.5, 0.5) | −0.311 | −0.263 | −0.226 | −0.205 | −0.148 | −0.111 | −0.041 | −0.003 |
| (0.389, 0, 0) | −0.335 | −0.289 | −0.252 | −0.230 | −0.172 | −0.092 | −0.028 | 0.004 |
| (0.056, 0.333, 0) | −0.025 | −0.004 | 0.047 | 0.093 | 0.190 | 0.230 | 0.305 | 0.403 |
| (−0.111, 0.333, 0) | −0.106 | −0.054 | 0.004 | 0.032 | 0.114 | 0.137 | 0.222 | 0.282 |
| (0.056, 0.167, 0.25) | −0.045 | −0.004 | 0.060 | 0.114 | 0.174 | 0.233 | 0.356 | 0.369 |
| (0.333, 0.167, 0.25) | −0.277 | −0.228 | −0.207 | −0.181 | −0.153 | −0.130 | −0.064 | 0.004 |
| (−0.056, 0.167, 0.25) | −0.043 | −0.004 | 0.059 | 0.112 | 0.173 | 0.235 | 0.353 | 0.368 |
| (0.389, 0.5, 0.25) | −0.341 | −0.285 | −0.252 | −0.220 | −0.187 | −0.131 | −0.069 | −0.004 |
| (−0.056, −0.333, 0.25) | −0.037 | 0.004 | 0.060 | 0.106 | 0.182 | 0.220 | 0.291 | 0.408 |
| (−0.389, 0.333, 0.5) | −0.314 | −0.288 | −0.245 | −0.230 | −0.168 | −0.143 | −0.054 | 0.004 |
| (−0.056, 0.333, 0.5) | −0.036 | 0.004 | 0.069 | 0.129 | 0.177 | 0.198 | 0.306 | 0.411 |
| (−0.333, 0.167, 0) | −0.289 | −0.236 | −0.207 | −0.173 | −0.149 | −0.116 | −0.047 | 0.005 |
| (−0.167, 0.167, 0) | −0.153 | −0.135 | −0.063 | −0.054 | −0.005 | 0.082 | 0.149 | 0.175 |
| (−0.389, 0, 0.25) | −0.332 | −0.299 | −0.263 | −0.227 | −0.168 | −0.088 | −0.019 | 0.005 |
| (0.389, 0.333, 0.25) | −0.310 | −0.289 | −0.256 | −0.223 | −0.162 | −0.134 | −0.063 | 0.005 |
| (0.444, 0.333, 0.25) | −0.388 | −0.340 | −0.295 | −0.237 | −0.201 | −0.164 | −0.076 | 0.005 |
| (0.056, −0.333, 0.25) | −0.039 | 0.005 | 0.066 | 0.111 | 0.178 | 0.216 | 0.291 | 0.410 |
| (0.333, −0.167, 0.25) | −0.274 | −0.236 | −0.211 | −0.171 | −0.146 | −0.118 | −0.064 | 0.005 |
| (0.056, 0.333, 0.5) | −0.039 | 0.005 | 0.070 | 0.131 | 0.171 | 0.201 | 0.302 | 0.414 |
| (0.167, 0.167, 0) | −0.157 | −0.118 | −0.068 | −0.056 | −0.006 | 0.085 | 0.147 | 0.189 |
| (0.278, 0.167, 0) | −0.260 | −0.243 | −0.202 | −0.149 | −0.103 | −0.080 | −0.030 | 0.006 |
| (−0.222, 0.167, 0) | −0.235 | −0.185 | −0.143 | −0.124 | −0.064 | −0.006 | 0.060 | 0.072 |
| (0.333, 0.333, 0.25) | −0.284 | −0.243 | −0.236 | −0.200 | −0.132 | −0.119 | −0.055 | −0.006 |
| (−0.333, 0.333, 0.25) | −0.303 | −0.247 | −0.238 | −0.201 | −0.156 | −0.127 | −0.066 | 0.006 |
| (0.333, 0.5, 0.25) | −0.315 | −0.261 | −0.229 | −0.205 | −0.143 | −0.107 | −0.041 | −0.006 |
| (−0.222, 0.5, 0.25) | −0.299 | −0.235 | −0.224 | −0.191 | −0.144 | −0.133 | −0.073 | −0.006 |
| (−0.111, 0.5, 0.25) | −0.117 | −0.066 | −0.006 | 0.013 | 0.077 | 0.119 | 0.209 | 0.283 |
| (0.389, −0.333, 0.25) | −0.315 | −0.287 | −0.255 | −0.212 | −0.169 | −0.128 | −0.072 | −0.006 |
| (0.5, 0.333, 0.5) | −0.406 | −0.341 | −0.328 | −0.249 | −0.203 | −0.173 | −0.082 | −0.006 |
| (0.222, 0, 0) | −0.183 | −0.137 | −0.118 | −0.082 | −0.045 | −0.007 | 0.055 | 0.077 |
| (0.333, 0.167, 0) | −0.271 | −0.239 | −0.194 | −0.189 | −0.165 | −0.117 | −0.039 | 0.007 |
| (0.389, 0.333, 0) | −0.321 | −0.286 | −0.246 | −0.227 | −0.183 | −0.151 | −0.056 | −0.007 |
| (0.056, 0.5, 0) | −0.052 | 0.007 | 0.069 | 0.072 | 0.163 | 0.210 | 0.301 | 0.377 |
| (0.111, 0.5, 0) | −0.118 | −0.072 | −0.012 | 0.007 | 0.090 | 0.125 | 0.206 | 0.293 |
| (0.444, 0, 0.25) | −0.378 | −0.349 | −0.294 | −0.234 | −0.188 | −0.168 | −0.007 | 0.046 |
| (−0.389, 0.167, 0.25) | −0.325 | −0.295 | −0.248 | −0.224 | −0.164 | −0.108 | −0.025 | 0.007 |
| (−0.333, 0.167, 0.25) | −0.280 | −0.234 | −0.193 | −0.187 | −0.160 | −0.116 | −0.031 | 0.007 |
| (−0.222, 0.167, 0.25) | −0.236 | −0.173 | −0.153 | −0.115 | −0.070 | −0.007 | 0.059 | 0.074 |
| (−0.167, 0.167, 0.25) | −0.155 | −0.106 | −0.072 | −0.060 | −0.007 | 0.085 | 0.148 | 0.205 |
| (0, 0.333, 0.25) | −0.007 | 0.022 | 0.069 | 0.125 | 0.207 | 0.248 | 0.342 | 0.430 |
| (0.444, 0.5, 0.25) | −0.388 | −0.333 | −0.297 | −0.256 | −0.216 | −0.176 | −0.068 | −0.007 |
| (−0.111, −0.333, 0.25) | −0.115 | −0.045 | 0.007 | 0.046 | 0.108 | 0.131 | 0.224 | 0.286 |
| (0.167, −0.167, 0.25) | −0.145 | −0.118 | −0.073 | −0.055 | 0.007 | 0.070 | 0.153 | 0.192 |
| (−0.444, −0.167, 0.25) | −0.396 | −0.321 | −0.309 | −0.279 | −0.172 | −0.135 | −0.053 | 0.007 |
| (0.389, 0, 0.5) | −0.333 | −0.293 | −0.248 | −0.223 | −0.167 | −0.103 | −0.035 | 0.007 |
| (0.444, 0, 0.5) | −0.378 | −0.341 | −0.289 | −0.255 | −0.181 | −0.162 | −0.007 | 0.040 |
| (0.333, 0.167, 0.5) | −0.284 | −0.238 | −0.213 | −0.168 | −0.150 | −0.107 | −0.062 | 0.007 |
| (−0.167, 0.167, 0.5) | −0.137 | −0.107 | −0.078 | −0.052 | −0.007 | 0.077 | 0.150 | 0.213 |
| (0.389, 0.5, 0.5) | −0.335 | −0.285 | −0.245 | −0.227 | −0.185 | −0.141 | −0.068 | −0.007 |
| (0.444, 0, 0) | −0.380 | −0.338 | −0.284 | −0.257 | −0.191 | −0.154 | −0.008 | 0.035 |
| (0.389, 0, 0.25) | −0.337 | −0.290 | −0.243 | −0.217 | −0.165 | −0.116 | −0.040 | 0.008 |
| (−0.444, 0, 0.25) | −0.381 | −0.316 | −0.295 | −0.273 | −0.185 | −0.150 | −0.008 | 0.031 |
| (0.389, 0.167, 0.25) | −0.320 | −0.295 | −0.256 | −0.211 | −0.168 | −0.118 | −0.043 | 0.008 |
| (0.278, 0.5, 0.25) | −0.307 | −0.294 | −0.251 | −0.221 | −0.145 | −0.112 | −0.044 | 0.008 |
| (−0.389, −0.167, 0.25) | −0.327 | −0.295 | −0.260 | −0.214 | −0.151 | −0.117 | −0.037 | 0.008 |
| (0.167, 0.167, 0.5) | −0.141 | −0.112 | −0.077 | −0.057 | 0.008 | 0.068 | 0.148 | 0.204 |
| (−0.444, 0.333, 0.5) | −0.374 | −0.344 | −0.298 | −0.242 | −0.190 | −0.168 | −0.077 | −0.008 |
| (−0.333, 0.333, 0.5) | −0.289 | −0.244 | −0.230 | −0.200 | −0.138 | −0.118 | −0.055 | −0.008 |
| (0.278, 0.5, 0.5) | −0.307 | −0.292 | −0.251 | −0.223 | −0.143 | −0.115 | −0.045 | 0.008 |
| (0.5, 0.5, 0.5) | −0.424 | −0.326 | −0.309 | −0.259 | −0.231 | −0.182 | −0.076 | −0.008 |
| (0.278, 0, 0) | −0.235 | −0.207 | −0.170 | −0.132 | −0.109 | −0.084 | −0.017 | 0.009 |
| (0.111, 0.167, 0) | −0.085 | −0.043 | 0.009 | 0.057 | 0.110 | 0.173 | 0.265 | 0.293 |
| (0.222, 0.167, 0) | −0.234 | −0.171 | −0.156 | −0.117 | −0.068 | −0.009 | 0.058 | 0.076 |
| (0.389, 0.5, 0) | −0.323 | −0.282 | −0.244 | −0.230 | −0.191 | −0.156 | −0.068 | −0.009 |
| (−0.222, 0, 0.25) | −0.183 | −0.141 | −0.116 | −0.082 | −0.045 | −0.009 | 0.056 | 0.075 |
| (0.278, 0.167, 0.25) | −0.285 | −0.222 | −0.193 | −0.141 | −0.109 | −0.087 | −0.036 | −0.009 |
| (0.111, 0.333, 0.25) | −0.093 | −0.049 | 0.009 | 0.038 | 0.105 | 0.125 | 0.240 | 0.282 |
| (0.222, 0.333, 0.5) | −0.314 | −0.226 | −0.199 | −0.162 | −0.106 | −0.074 | 0.009 | 0.029 |
| (0.333, 0.333, 0.5) | −0.281 | −0.266 | −0.232 | −0.190 | −0.145 | −0.111 | −0.055 | 0.009 |
| (−0.111, 0.167, 0) | −0.099 | −0.035 | 0.010 | 0.057 | 0.108 | 0.176 | 0.265 | 0.292 |
| (0.167, 0.5, 0) | −0.216 | −0.167 | −0.130 | −0.107 | −0.049 | −0.010 | 0.059 | 0.098 |
| (−0.167, 0.5, 0.25) | −0.214 | −0.174 | −0.134 | −0.099 | −0.053 | −0.010 | 0.071 | 0.094 |
| (0.167, 0, 0.5) | −0.112 | −0.091 | −0.065 | −0.016 | 0.010 | 0.073 | 0.173 | 0.196 |
| (0.222, 0.167, 0.5) | −0.244 | −0.181 | −0.151 | −0.114 | −0.044 | −0.010 | 0.044 | 0.068 |
| (−0.278, 0.167, 0.5) | −0.282 | −0.221 | −0.192 | −0.140 | −0.110 | −0.087 | −0.036 | −0.010 |
| (0.5, 0, 0) | −0.404 | −0.380 | −0.327 | −0.244 | −0.183 | −0.168 | 0.011 | 0.040 |
| (−0.444, 0.167, 0) | −0.386 | −0.320 | −0.296 | −0.277 | −0.176 | −0.140 | −0.046 | 0.011 |
| (−0.278, 0.167, 0) | −0.275 | −0.237 | −0.198 | −0.157 | −0.098 | −0.072 | −0.026 | 0.011 |
| (0.333, 0.5, 0) | −0.299 | −0.265 | −0.220 | −0.202 | −0.182 | −0.126 | −0.055 | 0.011 |
| (0.5, 0, 0.25) | −0.403 | −0.381 | −0.330 | −0.242 | −0.182 | −0.168 | 0.011 | 0.040 |
| (0.167, 0.167, 0.25) | −0.145 | −0.103 | −0.077 | −0.052 | −0.011 | 0.084 | 0.150 | 0.219 |

For the density VASP printed:

```
       N       E                     dE             d eps       ncg     rms          rms(c)
DAV:   1     0.203080614693E+04    0.20308E+04   -0.17280E+05 12480   0.143E+03
DAV:   2    -0.498966582824E+03   -0.25298E+04   -0.24284E+04 13800   0.376E+02
DAV:   3    -0.780418076765E+03   -0.28145E+03   -0.27194E+03 18705   0.845E+01
DAV:   4    -0.831394546576E+03   -0.50976E+02   -0.50221E+02 20100   0.264E+01
DAV:   5    -0.836450549486E+03   -0.50560E+01   -0.50389E+01 19335   0.855E+00
DAV:   6    -0.836700849181E+03   -0.25030E+00   -0.25003E+00 19365   0.183E+00    0.126E+02
DAV:   7    -0.712020108335E+03    0.12468E+03   -0.10226E+02 18525   0.114E+01    0.127E+02
DAV:   8    -0.711498154494E+03    0.52195E+00   -0.36023E+00 16215   0.263E+00    0.127E+02
DAV:   9    -0.715177243656E+03   -0.36791E+01   -0.26080E+00 13770   0.265E+00    0.141E+02
DAV:  10    -0.711126526214E+03    0.40507E+01   -0.15415E+02 13440   0.206E+01    0.249E+01
DAV:  11    -0.709792502093E+03    0.13340E+01   -0.17928E+01 16650   0.573E+00    0.289E+01
DAV:  12    -0.708860028460E+03    0.93247E+00   -0.98147E-01 16725   0.152E+00    0.275E+01
DAV:  13    -0.707280436718E+03    0.15796E+01   -0.19920E+00 16050   0.207E+00    0.165E+01
DAV:  14    -0.706029277916E+03    0.12512E+01   -0.29550E+00 14925   0.241E+00    0.117E+01
DAV:  15    -0.705923509784E+03    0.10577E+00   -0.50125E-01 17700   0.917E-01    0.937E+00
DAV:  16    -0.705824679315E+03    0.98830E-01   -0.10732E-01 14940   0.593E-01    0.702E+00
DAV:  17    -0.705709599796E+03    0.11508E+00   -0.38137E-01 15360   0.132E+00    0.453E+00
DAV:  18    -0.705715888473E+03   -0.62887E-02   -0.75299E-02 17145   0.469E-01    0.329E+00
DAV:  19    -0.705711432397E+03    0.44561E-02   -0.81152E-03 18975   0.190E-01    0.287E+00
DAV:  20    -0.705703006972E+03    0.84254E-02   -0.30799E-02 14835   0.349E-01    0.170E+00
DAV:  21    -0.705704345393E+03   -0.13384E-02   -0.79772E-03 16680   0.158E-01    0.117E+00
DAV:  22    -0.705704373802E+03   -0.28410E-04   -0.20393E-03 15120   0.743E-02    0.108E+00
DAV:  23    -0.705704838193E+03   -0.46439E-03   -0.17340E-03 15345   0.101E-01    0.707E-01
DAV:  24    -0.705705342980E+03   -0.50479E-03   -0.99177E-04 15270   0.705E-02    0.508E-01
DAV:  25    -0.705705687725E+03   -0.34474E-03   -0.38871E-04 12840   0.408E-02    0.339E-01
DAV:  26    -0.705705739414E+03   -0.51689E-04   -0.44891E-04 10680   0.413E-02    0.223E-01
DAV:  27    -0.705705790855E+03   -0.51441E-04   -0.22419E-04 10350   0.345E-02    0.119E-01
DAV:  28    -0.705705788506E+03    0.23499E-05   -0.65200E-05  7410   0.174E-02
   1 F= -.70570579E+03 E0= -.70559263E+03  d E =-.226308E+00
```

### The Fermi surface

Counting the electrons on the fine mesh at 300 K puts the Fermi level −1 meV from VASP's. The sheets are:

| Band | Share of the zone filled | States per eV and cell | Speed (10⁶ m/s) | Width (eV) |
| --- | --- | --- | --- | --- |
| 178 | 0.997 | 0.194 | 0.062 | 0.40 |
| 179 | 0.991 | 0.653 | 0.058 | 0.39 |
| 180 | 0.964 | 2.20 | 0.073 | 0.42 |
| 181 | 0.873 | 4.09 | 0.092 | 0.44 |
| 182 | 0.780 | 3.34 | 0.12 | 0.43 |
| 183 | 0.730 | 2.44 | 0.16 | 0.42 |
| 184 | 0.673 | 2.43 | 0.17 | 0.44 |
| 185 | 0.606 | 2.54 | 0.18 | 0.46 |
| 186 | 0.559 | 3.25 | 0.16 | 0.50 |
| 187 | 0.461 | 6.35 | 0.11 | 0.48 |
| 188 | 0.258 | 9.93 | 0.077 | 0.50 |
| 189 | 0.082 | 5.19 | 0.065 | 0.50 |
| 190 | 0.023 | 1.67 | 0.061 | 0.52 |
| 191 | 0.002 | 0.190 | 0.075 | 0.53 |

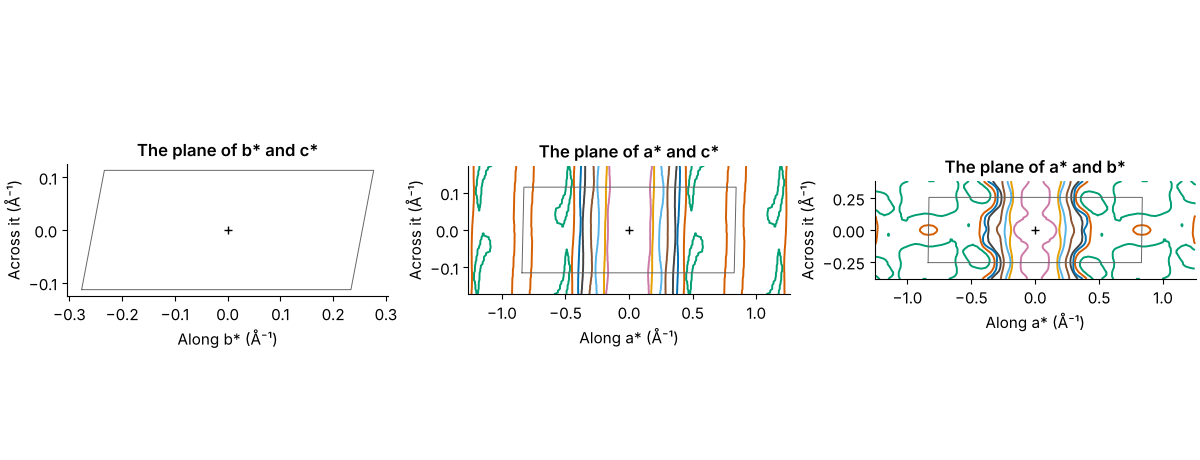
The Fermi surface of Sr3Y13Al4 (S6), cut by three planes through Γ, which the cross marks. The grey outline is one cell of the reciprocal lattice, whose a*, b* and c* lie along the Cartesian directions (1.00, 0.00, 0.07), (0.00, 0.98, 0.19) and (0.00, 0.00, 1.00). A long, thin plane is stretched, so its two axes have different scales. No sheet crosses a plane that is empty. Colours tell neighbouring bands apart, and repeat.

### Conduction

With one time τ between collisions, σ/τ = e² ∑ vv (−∂f/∂E) over a unit volume. At 300 K, in 10¹⁹ S/(m s), it is:

```
    5.203    -0.007    -0.008
   -0.007     1.377     0.009
   -0.008     0.009     0.507
```

Each principal value gives a plasma energy ħ√(σ/τε₀). With one free path λ instead, σ/λ is the same sum with each term over its speed. In 10¹⁴ S/m² it is:

```
    3.451    -0.007    -0.011
   -0.007     1.188     0.003
   -0.011     0.003     0.608
```

14 bands cross the Fermi level, with 1.1 states per eV and atom and a root mean square speed of 0.11×10⁶ m/s. The unscreened plasma energies along the principal axes are 0.50, 0.82 and 1.6 eV. The product of the resistivity and the free path is 57×10⁻¹⁶ Ω m², the inverse of the mean σ/λ, which is for grains side by side.

| T (K) | Fermi level (meV) | States per eV and atom | σ/τ (S/(m s)) | σ/τ on the coarser mesh | S (μV/K) | S on the coarser mesh |
| --- | --- | --- | --- | --- | --- | --- |
| 300 | −1 | 1.11 | 2.36×10¹⁹ | 1.92×10¹⁹ | −6.1 | −5.5 |
| 600 | +1 | 1.12 | 2.36×10¹⁹ | 1.93×10¹⁹ | −13.0 | −13.3 |
| 900 | +3 | 1.11 | 2.40×10¹⁹ | 1.95×10¹⁹ | −16.7 | −18.9 |

### Limits

With the bands that adjoin them, those at the Fermi level span at least 2.1 eV. A large cell folds its bands, so one band's width doesn't show that the electrons are localised. Two bands touch within 0.1 eV of the Fermi level. The Fourier series rounds that crossing, which tends to make the density of states too high and the speeds too low. A mesh twice as coarse, on the same density, changes the mean σ/τ by 19%, and a Fourier series smooths the places where bands cross. Spin–orbit coupling is left out. The time between collisions wasn't calculated, since that needs the coupling to phonons, so no resistivity is predicted. One time for all carriers often gives a metal's Seebeck coefficient the wrong sign.

## Electron–phonon coupling and superconductivity of Sr3Y13Al4 in polymorph S6

Structure: S6 (P1), 40 atoms

Phonons scatter a metal's electrons between states at the Fermi level, and the strength λ of that scattering sets their extra mass and whether they pair. It is λ = N Σ ⟨|∂H/∂q|²⟩/ω², summed over the modes of a supercell, where N is its density of states for one spin, q is a mode's mass-weighted amplitude, and the mean is over pairs of states at the Fermi level.

The modes are sorted by frequency into groups. A group's modes are displaced together, each by A/ω with a random sign, so that the mean square change ΔH of the Hamiltonian is A² times the group's sum, apart from cross terms that average out over patterns of signs. A is set so that no atom moves by more than 0.04 Å. VASP calculates each arrangement forward and reversed. Its Hamiltonian is rebuilt among the states at rest within 2 eV of the Fermi level, from its levels and the overlaps of the smooth orbitals, and ΔH is half the difference of the two.

Gaussians stand for the Fermi surface, and their width is their standard deviation. S is the weighted sum of |ΔH|² over pairs of different states, and P their weight. Pairs that lie too close in wave vector for the supercell to tell apart have the rest of the weight, n² − P, where n is the mesh's own density of states. They take D, the variance of the states' own shifts. So the mean square is [S + (n² − P) D]/n², or S/P where P exceeds n².

The modes are those of the learned potential PET-MAD. The same runs correct their stiffness: r is DFT's restoring work on a group, −Σ F·u over the atoms' forces and displacements, over the potential's, which is A² for each mode. A group's coupling is then λ = N × mean square/(A² r), and its frequency is the potential's times √r.

### The density of states

The electron density of the primitive cell of 40 atoms was converged on a mesh of 7×2×1, in r²SCAN+rVV10:

```
ENCUT = 500
EDIFF = 1.2e-05
NBANDS = 221
ISMEAR = 0
SIGMA = 0.15
METAGGA = R2SCAN
LUSE_VDW = True
BPARAM = 11.95
CPARAM = 0.0093
ISYM = -1
```

```
       N       E                     dE             d eps       ncg     rms          rms(c)
DAV:   1     0.210525742361E+04    0.21053E+04   -0.17458E+05  3150   0.153E+03
DAV:   2    -0.477281924187E+03   -0.25825E+04   -0.24959E+04  3480   0.399E+02
DAV:   3    -0.770446933279E+03   -0.29317E+03   -0.28389E+03  4665   0.895E+01
DAV:   4    -0.823204363232E+03   -0.52757E+02   -0.51879E+02  5010   0.284E+01
DAV:   5    -0.828797428644E+03   -0.55931E+01   -0.55696E+01  4890   0.939E+00
DAV:   6    -0.829106732778E+03   -0.30930E+00   -0.30874E+00  4875   0.209E+00    0.126E+02
DAV:   7    -0.704329798659E+03    0.12478E+03   -0.10296E+02  4620   0.121E+01    0.127E+02
DAV:   8    -0.703880940459E+03    0.44886E+00   -0.36537E+00  4095   0.278E+00    0.127E+02
DAV:   9    -0.707555497185E+03   -0.36746E+01   -0.26168E+00  3480   0.279E+00    0.141E+02
DAV:  10    -0.703073763976E+03    0.44817E+01   -0.16256E+02  3420   0.222E+01    0.240E+01
DAV:  11    -0.701851576872E+03    0.12222E+01   -0.18915E+01  4365   0.616E+00    0.287E+01
DAV:  12    -0.701267922284E+03    0.58365E+00   -0.78572E-01  4425   0.143E+00    0.271E+01
DAV:  13    -0.699396663650E+03    0.18713E+01   -0.31738E+00  3930   0.255E+00    0.158E+01
DAV:  14    -0.698063744679E+03    0.13329E+01   -0.30928E+00  3885   0.262E+00    0.124E+01
DAV:  15    -0.697949455585E+03    0.11429E+00   -0.64974E-01  4410   0.108E+00    0.946E+00
DAV:  16    -0.697854673531E+03    0.94782E-01   -0.15906E-01  3765   0.709E-01    0.706E+00
DAV:  17    -0.697729438868E+03    0.12523E+00   -0.44830E-01  4005   0.146E+00    0.499E+00
DAV:  18    -0.697738680888E+03   -0.92420E-02   -0.87495E-02  4290   0.541E-01    0.360E+00
DAV:  19    -0.697731713702E+03    0.69672E-02   -0.13733E-02  4350   0.241E-01    0.304E+00
DAV:  20    -0.697726837311E+03    0.48764E-02   -0.23880E-02  3855   0.335E-01    0.195E+00
DAV:  21    -0.697727609479E+03   -0.77217E-03   -0.81310E-03  4125   0.151E-01    0.154E+00
DAV:  22    -0.697727881815E+03   -0.27234E-03   -0.23688E-03  3855   0.903E-02    0.133E+00
DAV:  23    -0.697728474833E+03   -0.59302E-03   -0.15836E-03  4155   0.908E-02    0.983E-01
DAV:  24    -0.697728479949E+03   -0.51153E-05   -0.80188E-04  4125   0.645E-02    0.759E-01
DAV:  25    -0.697728981657E+03   -0.50171E-03   -0.60517E-04  3885   0.596E-02    0.461E-01
DAV:  26    -0.697729013829E+03   -0.32172E-04   -0.27427E-04  4050   0.339E-02    0.325E-01
DAV:  27    -0.697729048197E+03   -0.34368E-04   -0.16505E-04  3795   0.276E-02    0.239E-01
DAV:  28    -0.697729076753E+03   -0.28555E-04   -0.55785E-05  3375   0.171E-02    0.187E-01
DAV:  29    -0.697729068988E+03    0.77643E-05   -0.52802E-05  2970   0.138E-02
   1 F= -.69772907E+03 E0= -.69748142E+03  d E =-.495299E+00
 E-fermi :   3.4061
```

With that density and the kinetic-energy density held, the levels were found again on a mesh of 13×4×2, where the electrons fill them to 3.4051 eV. That mesh gives:

| Gaussians' width (eV) | States per eV, spin and cell at the Fermi level |
| --- | --- |
| 0.05 | 22.2760 |
| 0.1 | 22.3462 |
| 0.15 | 22.0818 |
| 0.2 | 21.8871 |
| 0.3 | 21.6107 |

With Gaussians of 0.1 eV, from −1 to +1 eV about the Fermi level in steps of 0.05 eV, it is:

```
18.561 19.018 19.293 19.380 19.305 19.174 19.188 19.517 20.184 21.067 21.980 22.748 23.263 23.510 23.570 23.561 23.545 23.480 23.279 22.897 22.346 21.658 20.893 20.157 19.536 19.063 18.801 18.854 19.216 19.687 20.018 20.134 20.162 20.268 20.528 20.967 21.649 22.650 23.936 25.267 26.260
```

λ and the Sommerfeld coefficient take the density of states at 0.05 eV, 1.114 per eV and atom, the narrowest width that agrees within a tenth with the 1.113 of the carriers' calculation, which interpolates the bands and smears them as at 300 K. Their difference is taken as its error, which that choice keeps under a tenth.

### The main supercell, of 80 atoms

Its vectors are 7.55, 13.08 and 27.84 Å long. The potential's phonons, in THz, are:

```
0.92i 0.79i 0.53 0.69 0.77 0.89 0.95 1.12 1.14 1.15 1.19 1.30 1.32 1.36 1.42 1.45
1.58 1.60 1.64 1.67 1.70 1.74 1.78 1.82 1.83 1.87 1.88 1.88 1.89 1.91 1.97 1.98
2.01 2.04 2.07 2.14 2.19 2.19 2.22 2.24 2.27 2.28 2.29 2.32 2.33 2.35 2.36 2.37
2.38 2.40 2.42 2.43 2.44 2.45 2.45 2.48 2.49 2.50 2.52 2.53 2.54 2.58 2.59 2.61
2.64 2.65 2.66 2.68 2.68 2.69 2.71 2.72 2.74 2.76 2.76 2.77 2.77 2.79 2.80 2.80
2.83 2.83 2.88 2.88 2.91 2.93 2.93 2.94 2.95 2.97 2.98 2.98 2.99 3.01 3.03 3.03
3.04 3.09 3.12 3.13 3.15 3.17 3.18 3.19 3.20 3.22 3.24 3.26 3.26 3.30 3.34 3.35
3.37 3.37 3.40 3.41 3.42 3.44 3.46 3.48 3.48 3.48 3.50 3.51 3.55 3.56 3.56 3.56
3.62 3.62 3.63 3.63 3.64 3.66 3.66 3.71 3.71 3.72 3.73 3.73 3.74 3.76 3.77 3.77
3.80 3.80 3.81 3.84 3.85 3.86 3.87 3.90 3.93 3.94 3.98 3.98 3.98 4.00 4.01 4.04
4.04 4.09 4.11 4.12 4.13 4.15 4.16 4.17 4.18 4.21 4.22 4.28 4.29 4.31 4.33 4.33
4.34 4.34 4.43 4.43 4.51 4.56 4.56 4.57 4.65 4.71 4.76 4.96 5.05 5.77 5.85 6.00
6.09 6.20 6.21 6.35 6.40 6.41 6.48 6.51 6.60 6.61 6.65 6.66 6.74 6.76 6.83 6.86
6.86 6.88 6.88 6.89 6.93 6.94 6.94 6.97 6.97 6.98 7.00 7.01 7.02 7.06 7.07 7.08
7.12 7.21 7.23 7.24 7.25 7.33 7.35 7.50 7.54 7.59 7.66 7.79 7.92
```

| Group | Modes | From (THz) | To (THz) | Geometric mean (THz) | Share on Al | Share on Sr | Share on Y |
| --- | --- | --- | --- | --- | --- | --- | --- |
| 1 | 11 | 0.53 | 1.32 | 0.97 | 0.03 | 0.61 | 0.35 |
| 2 | 26 | 1.36 | 2.22 | 1.82 | 0.04 | 0.42 | 0.53 |
| 3 | 68 | 2.24 | 3.24 | 2.72 | 0.04 | 0.14 | 0.81 |
| 4 | 82 | 3.26 | 5.05 | 3.89 | 0.02 | 0.10 | 0.88 |
| 5 | 48 | 5.77 | 7.92 | 6.86 | 0.85 | 0.00 | 0.15 |

At rest, on a 4×2×1 mesh of 4 distinct wave vectors, VASP gave the lines below. Each batch of displaced runs had its own run at rest, so n and P can differ in their last digits from those shown.

```
       N       E                     dE             d eps       ncg     rms          rms(c)
DAV:   1    -0.139548968671E+04   -0.13955E+04   -0.57950E-04  3885   0.211E-02    0.145E-01
DAV:   2    -0.139549544728E+04   -0.57606E-02   -0.20465E-02  4380   0.136E-01    0.114E+00
DAV:   3    -0.139548938691E+04    0.60604E-02   -0.19875E-02  5160   0.138E-01    0.146E-01
DAV:   4    -0.139548959940E+04   -0.21249E-03   -0.80618E-04  4650   0.403E-02    0.669E-02
DAV:   5    -0.139548961580E+04   -0.16404E-04   -0.10681E-04  3495   0.107E-02    0.609E-02
DAV:   6    -0.139548962641E+04   -0.10604E-04   -0.15554E-04  2670   0.137E-02    0.790E-02
DAV:   7    -0.139548960756E+04    0.18848E-04   -0.17096E-04  2580   0.147E-02    0.471E-02
DAV:   8    -0.139548960323E+04    0.43230E-05   -0.25037E-05  2235   0.578E-03
   1 F= -.13954896E+04 E0= -.13949804E+04  d E =-.101841E+01
 E-fermi :   3.4005
```

The root mean square force is 0.018 eV/Å. The levels within 0.45 eV of the Fermi level, measured from it, are:

```
(0.125, −0.25, 0): −0.443 −0.431 −0.405 −0.376 −0.350 −0.316 −0.314 −0.285 −0.278 −0.247 −0.178 −0.172 −0.134 −0.123 −0.089 −0.088 −0.053 −0.032 −0.005 0.007 0.044 0.060 0.095 0.106 0.160 0.189 0.201 0.227 0.266 0.278 0.296 0.328 0.367 0.395 0.423 0.428 0.441
(0.125, 0.25, 0): −0.444 −0.438 −0.426 −0.391 −0.361 −0.338 −0.337 −0.296 −0.291 −0.246 −0.238 −0.181 −0.168 −0.159 −0.124 −0.119 −0.080 −0.072 −0.046 −0.018 −0.006 0.049 0.049 0.075 0.109 0.126 0.173 0.217 0.231 0.283 0.289 0.310 0.333 0.356 0.360 0.410 0.441
(0.375, −0.25, 0): −0.445 −0.444 −0.401 −0.386 −0.382 −0.378 −0.361 −0.344 −0.331 −0.296 −0.273 −0.266 −0.260 −0.259 −0.240 −0.203 −0.197 −0.166 −0.147 −0.123 −0.121 −0.096 −0.092 −0.067 −0.058 −0.043 −0.029 0.005 0.018 0.041 0.044 0.070 0.102 0.102 0.160 0.165 0.198 0.204 0.238 0.288 0.343 0.402 0.416 0.445 0.448
(0.375, 0.25, 0): −0.420 −0.386 −0.370 −0.366 −0.348 −0.334 −0.307 −0.300 −0.263 −0.253 −0.224 −0.203 −0.162 −0.142 −0.126 −0.109 −0.088 −0.077 −0.063 −0.058 −0.018 −0.006 0.044 0.056 0.078 0.100 0.120 0.141 0.142 0.217 0.219 0.252 0.266 0.278 0.306 0.316 0.381 0.421 0.433
```

With Gaussians of 0.15 eV this mesh has n = 44.3164 states per eV and spin, and its pairs of different states have the weight P = 1902.7818 per eV².

As an example of the elements, these are the sizes in meV of pattern 2's ΔH among the levels nearest the Fermi level at (0.375, −0.25, 0), which lie at −0.043, −0.029, 0.005, 0.018, 0.041 and 0.044 eV:

```
Group 1
   0.49    0.22    0.04    0.08    0.45    1.24
   0.22    1.55    0.34    1.01    0.48    0.38
   0.04    0.34    0.35    0.29    0.16    0.84
   0.08    1.01    0.29    1.25    0.81    0.19
   0.45    0.48    0.16    0.81    1.17    0.60
   1.24    0.38    0.84    0.19    0.60    0.84
Group 2
   0.26    1.29    0.94    1.88    1.06    1.16
   1.29    1.38    2.32    1.25    0.85    0.92
   0.94    2.32    0.03    0.65    0.78    0.74
   1.88    1.25    0.65    2.35    1.54    0.24
   1.06    0.85    0.78    1.54    0.34    0.71
   1.16    0.92    0.74    0.24    0.71    0.68
Group 3
   0.07    4.82    1.05    1.58    1.17    2.48
   4.82    0.32    4.94    0.96    0.94    2.68
   1.05    4.94    1.66    2.70    3.99    1.23
   1.58    0.96    2.70    0.88    1.66    3.12
   1.17    0.94    3.99    1.66    0.34    2.88
   2.48    2.68    1.23    3.12    2.88    3.40
Group 4
   0.38    1.99    1.63    1.28    2.65    0.79
   1.99    2.43    2.67    1.15    1.35    3.98
   1.63    2.67    1.47    3.09    5.05    1.16
   1.28    1.15    3.09    1.96    1.22    1.89
   2.65    1.35    5.05    1.22    1.64    2.21
   0.79    3.98    1.16    1.89    2.21    0.94
Group 5
   0.34    0.34    0.90    0.81    1.06    0.31
   0.34    0.90    0.60    1.05    0.89    0.55
   0.90    0.60    0.60    0.61    0.67    0.38
   0.81    1.05    0.61    0.60    0.49    1.03
   1.06    0.89    0.67    0.49    0.43    1.31
   0.31    0.55    0.38    1.03    1.31    0.53
```

Pattern 2. VASP's last line for each group, forward and then reversed:

```
   1 F= -.13954866E+04 E0= -.13949778E+04  d E =-.101763E+01
   1 F= -.13954880E+04 E0= -.13949785E+04  d E =-.101907E+01
   1 F= -.13954769E+04 E0= -.13949683E+04  d E =-.101734E+01
   1 F= -.13954832E+04 E0= -.13949735E+04  d E =-.101936E+01
   1 F= -.13954544E+04 E0= -.13949440E+04  d E =-.102097E+01
   1 F= -.13954498E+04 E0= -.13949423E+04  d E =-.101507E+01
   1 F= -.13954370E+04 E0= -.13949284E+04  d E =-.101711E+01
   1 F= -.13954400E+04 E0= -.13949306E+04  d E =-.101890E+01
   1 F= -.13954572E+04 E0= -.13949474E+04  d E =-.101964E+01
   1 F= -.13954553E+04 E0= -.13949467E+04  d E =-.101715E+01
```

| Group | A² (meV) | DFT's work (meV) | S (meV²/eV²) | D (meV²) | Mean square (meV²) | Its λ |
| --- | --- | --- | --- | --- | --- | --- |
| 1 | 0.4333 | 4.39 | 1071.450 | 1.007 | 0.577 | 0.0703 |
| 2 | 0.8359 | 18.20 | 3508.971 | 1.801 | 1.842 | 0.1135 |
| 3 | 1.1678 | 75.24 | 7953.515 | 2.218 | 4.119 | 0.1653 |
| 4 | 1.2233 | 101.93 | 6892.161 | 3.076 | 3.605 | 0.1288 |
| 5 | 1.3232 | 66.75 | 2095.686 | 0.847 | 1.093 | 0.0350 |

Pattern 3. VASP's last line for each group, forward and then reversed:

```
   1 F= -.13954876E+04 E0= -.13949787E+04  d E =-.101783E+01
   1 F= -.13954895E+04 E0= -.13949800E+04  d E =-.101891E+01
   1 F= -.13954840E+04 E0= -.13949752E+04  d E =-.101748E+01
   1 F= -.13954788E+04 E0= -.13949694E+04  d E =-.101884E+01
   1 F= -.13954656E+04 E0= -.13949553E+04  d E =-.102049E+01
   1 F= -.13954573E+04 E0= -.13949494E+04  d E =-.101582E+01
   1 F= -.13954177E+04 E0= -.13949090E+04  d E =-.101731E+01
   1 F= -.13954108E+04 E0= -.13949016E+04  d E =-.101844E+01
   1 F= -.13954662E+04 E0= -.13949561E+04  d E =-.102026E+01
   1 F= -.13954651E+04 E0= -.13949567E+04  d E =-.101667E+01
```

| Group | A² (meV) | DFT's work (meV) | S (meV²/eV²) | D (meV²) | Mean square (meV²) | Its λ |
| --- | --- | --- | --- | --- | --- | --- |
| 1 | 0.2705 | 2.28 | 450.864 | 0.440 | 0.243 | 0.0475 |
| 2 | 0.7097 | 16.46 | 2088.924 | 1.323 | 1.105 | 0.0802 |
| 3 | 0.8684 | 56.31 | 5875.228 | 2.896 | 3.082 | 0.1664 |
| 4 | 1.7975 | 150.74 | 9576.510 | 3.826 | 4.995 | 0.1214 |
| 5 | 0.9472 | 47.92 | 1538.448 | 0.936 | 0.813 | 0.0363 |

Here N = 2 × 22.2760 = 44.5519 per eV, which is kept at every width. Pattern 1 wasn't run to its end, and isn't used. Averaged over the patterns:

| Group | r | Frequency times √r (THz) | λ at 0.05 eV | λ at 0.1 eV | λ at 0.15 eV | λ at 0.2 eV | λ at 0.3 eV |
| --- | --- | --- | --- | --- | --- | --- | --- |
| 1 | 0.844 | 0.89 | 0.0497 | 0.0562 | 0.0589 | 0.0612 | 0.0661 |
| 2 | 0.865 | 1.70 | 0.0877 | 0.0953 | 0.0969 | 0.0971 | 0.0981 |
| 3 | 0.950 | 2.65 | 0.1828 | 0.1742 | 0.1658 | 0.1607 | 0.1560 |
| 4 | 1.019 | 3.93 | 0.1530 | 0.1304 | 0.1251 | 0.1234 | 0.1210 |
| 5 | 1.053 | 7.04 | 0.0344 | 0.0354 | 0.0356 | 0.0366 | 0.0384 |
| Sum |  |  | 0.5076 | 0.4916 | 0.4823 | 0.4791 | 0.4796 |

### The small supercell, of 40 atoms

Its vectors are 3.77, 12.53 and 27.84 Å long. The potential's phonons, in THz, are:

```
0.53 0.69 0.77 0.89 0.95 1.12 1.15 1.30 1.32 1.36 1.42 1.45 1.58 1.60 1.64 1.67
1.74 1.78 1.82 1.88 1.89 1.97 2.01 2.07 2.19 2.22 2.28 2.32 2.33 2.35 2.36 2.38
2.40 2.43 2.44 2.45 2.49 2.50 2.52 2.53 2.58 2.65 2.68 2.68 2.74 2.76 2.77 2.79
2.80 2.83 2.88 2.93 2.97 2.98 2.99 3.03 3.13 3.17 3.19 3.22 3.26 3.26 3.35 3.37
3.42 3.44 3.48 3.48 3.50 3.56 3.62 3.63 3.66 3.71 3.73 3.74 3.77 3.86 3.98 3.98
4.04 4.11 4.13 4.18 4.21 4.33 4.34 4.43 4.51 4.56 4.65 4.96 5.05 6.00 6.21 6.35
6.40 6.51 6.65 6.66 6.74 6.76 6.83 6.86 6.88 6.89 6.93 6.94 6.97 7.00 7.01 7.06
7.07 7.12 7.24 7.25 7.35
```

| Group | Modes | From (THz) | To (THz) | Geometric mean (THz) | Share on Al | Share on Sr | Share on Y |
| --- | --- | --- | --- | --- | --- | --- | --- |
| 1 | 7 | 0.53 | 1.15 | 0.84 | 0.03 | 0.51 | 0.45 |
| 2 | 16 | 1.30 | 2.01 | 1.64 | 0.05 | 0.42 | 0.53 |
| 3 | 33 | 2.07 | 3.03 | 2.57 | 0.05 | 0.15 | 0.80 |
| 4 | 36 | 3.13 | 4.96 | 3.78 | 0.02 | 0.07 | 0.91 |
| 5 | 25 | 5.05 | 7.35 | 6.73 | 0.81 | 0.00 | 0.19 |

At rest, on a 7×2×1 mesh of 7 distinct wave vectors, VASP gave the lines below. Each batch of displaced runs had its own run at rest, so n and P can differ in their last digits from those shown.

```
       N       E                     dE             d eps       ncg     rms          rms(c)
DAV:   1     0.210525742889E+04    0.21053E+04   -0.17458E+05  3150   0.153E+03
DAV:   2    -0.477281924149E+03   -0.25825E+04   -0.24959E+04  3480   0.399E+02
DAV:   3    -0.770446933119E+03   -0.29317E+03   -0.28389E+03  4665   0.895E+01
DAV:   4    -0.823204363501E+03   -0.52757E+02   -0.51879E+02  5010   0.284E+01
DAV:   5    -0.828797429204E+03   -0.55931E+01   -0.55696E+01  4890   0.939E+00
DAV:   6    -0.829106733382E+03   -0.30930E+00   -0.30874E+00  4875   0.209E+00    0.126E+02
DAV:   7    -0.704329798811E+03    0.12478E+03   -0.10296E+02  4620   0.121E+01    0.127E+02
DAV:   8    -0.703880939551E+03    0.44886E+00   -0.36537E+00  4095   0.278E+00    0.127E+02
DAV:   9    -0.707555481271E+03   -0.36745E+01   -0.26168E+00  3480   0.279E+00    0.141E+02
DAV:  10    -0.703073773561E+03    0.44817E+01   -0.16256E+02  3420   0.222E+01    0.240E+01
DAV:  11    -0.701851582307E+03    0.12222E+01   -0.18915E+01  4365   0.616E+00    0.287E+01
DAV:  12    -0.701267928648E+03    0.58365E+00   -0.78572E-01  4425   0.143E+00    0.271E+01
DAV:  13    -0.699396662995E+03    0.18713E+01   -0.31739E+00  3930   0.255E+00    0.158E+01
DAV:  14    -0.698063745490E+03    0.13329E+01   -0.30928E+00  3885   0.262E+00    0.124E+01
DAV:  15    -0.697949455797E+03    0.11429E+00   -0.64974E-01  4410   0.108E+00    0.946E+00
DAV:  16    -0.697854673324E+03    0.94782E-01   -0.15906E-01  3765   0.709E-01    0.706E+00
DAV:  17    -0.697729438900E+03    0.12523E+00   -0.44830E-01  4005   0.146E+00    0.499E+00
DAV:  18    -0.697738680803E+03   -0.92419E-02   -0.87495E-02  4290   0.541E-01    0.360E+00
DAV:  19    -0.697731713582E+03    0.69672E-02   -0.13733E-02  4350   0.241E-01    0.304E+00
DAV:  20    -0.697726837272E+03    0.48763E-02   -0.23880E-02  3855   0.335E-01    0.195E+00
DAV:  21    -0.697727609412E+03   -0.77214E-03   -0.81309E-03  4125   0.151E-01    0.154E+00
DAV:  22    -0.697727881750E+03   -0.27234E-03   -0.23688E-03  3855   0.903E-02    0.133E+00
DAV:  23    -0.697728474774E+03   -0.59302E-03   -0.15836E-03  4155   0.908E-02    0.983E-01
DAV:  24    -0.697728479886E+03   -0.51115E-05   -0.80189E-04  4125   0.645E-02    0.759E-01
DAV:  25    -0.697728981592E+03   -0.50171E-03   -0.60517E-04  3885   0.596E-02    0.461E-01
DAV:  26    -0.697729013764E+03   -0.32171E-04   -0.27428E-04  4050   0.339E-02    0.325E-01
DAV:  27    -0.697729048131E+03   -0.34367E-04   -0.16505E-04  3795   0.276E-02    0.239E-01
DAV:  28    -0.697729076686E+03   -0.28555E-04   -0.55785E-05  3375   0.171E-02    0.187E-01
DAV:  29    -0.697729068921E+03    0.77649E-05   -0.52802E-05  2970   0.138E-02
   1 F= -.69772907E+03 E0= -.69748142E+03  d E =-.495299E+00
 E-fermi :   3.4061
```

The root mean square force is 0.016 eV/Å. The levels within 0.45 eV of the Fermi level, measured from it, are:

```
(0, 0.25, 0): −0.447 −0.320 −0.303 −0.244 −0.166 −0.101 −0.074 −0.012 0.003 0.052 0.126 0.208 0.259 0.307 0.329 0.409
(0.143, −0.25, 0): −0.445 −0.420 −0.386 −0.364 −0.257 −0.243 −0.187 −0.147 −0.105 −0.046 −0.009 0.052 0.109 0.125 0.162 0.215 0.279 0.294 0.336 0.396
(0.143, 0.25, 0): −0.423 −0.390 −0.366 −0.271 −0.236 −0.174 −0.127 −0.113 −0.048 −0.018 0.051 0.108 0.130 0.169 0.218 0.272 0.298 0.326 0.394
(0.286, −0.25, 0): −0.428 −0.375 −0.362 −0.325 −0.291 −0.255 −0.208 −0.186 −0.130 −0.108 −0.079 −0.045 0.019 0.051 0.077 0.118 0.196 0.255 0.286 0.397 0.442
(0.286, 0.25, 0): −0.440 −0.411 −0.382 −0.362 −0.338 −0.269 −0.264 −0.210 −0.178 −0.124 −0.116 −0.083 −0.044 −0.005 0.059 0.089 0.132 0.170 0.236 0.288 0.419
(0.429, −0.25, 0): −0.424 −0.397 −0.380 −0.326 −0.291 −0.255 −0.176 −0.144 −0.104 −0.066 −0.020 0.050 0.089 0.150 0.205 0.260 0.315 0.352 0.421 0.445
(0.429, 0.25, 0): −0.431 −0.389 −0.381 −0.332 −0.299 −0.243 −0.176 −0.154 −0.110 −0.053 −0.008 0.040 0.074 0.135 0.213 0.288 0.322 0.355 0.413
```

With Gaussians of 0.15 eV this mesh has n = 21.8023 states per eV and spin, and its pairs of different states have the weight P = 437.5277 per eV².

As an example of the elements, these are the sizes in meV of pattern 1's ΔH among the levels nearest the Fermi level at (0.286, 0.25, 0), which lie at −0.116, −0.083, −0.044, −0.005, 0.059 and 0.089 eV:

```
Group 1
   0.10    0.85    0.40    0.63    0.48    0.20
   0.85    0.80    0.20    0.34    0.91    0.82
   0.40    0.20    0.70    0.61    1.70    0.25
   0.63    0.34    0.61    0.80    0.76    0.24
   0.48    0.91    1.70    0.76    1.00    0.74
   0.20    0.82    0.25    0.24    0.74    1.30
Group 2
   0.90    2.00    0.97    0.27    0.96    2.10
   2.00    0.04    1.34    0.83    1.60    1.17
   0.97    1.34    1.47    0.63    0.56    0.93
   0.27    0.83    0.63    1.46    1.22    2.05
   0.96    1.60    0.56    1.22    0.22    1.27
   2.10    1.17    0.93    2.05    1.27    1.31
Group 3
   1.65    0.45    0.99    0.55    3.18    1.68
   0.45    1.83    2.62    1.57    3.61    2.18
   0.99    2.62    0.23    1.69    1.65    1.27
   0.55    1.57    1.69    0.29    1.07    0.86
   3.18    3.61    1.65    1.07    0.31    0.43
   1.68    2.18    1.27    0.86    0.43    1.23
Group 4
   2.58    2.48    1.13    0.71    2.75    2.64
   2.48    3.45    1.77    4.09    5.30    4.60
   1.13    1.77    2.37    4.27    1.95    3.17
   0.71    4.09    4.27    1.82    3.02    0.12
   2.75    5.30    1.95    3.02    2.18    5.03
   2.64    4.60    3.17    0.12    5.03    1.23
Group 5
   1.25    1.04    0.97    0.83    1.69    2.16
   1.04    0.17    3.08    1.76    3.23    2.04
   0.97    3.08    1.56    1.29    1.31    1.36
   0.83    1.76    1.29    1.31    2.14    0.34
   1.69    3.23    1.31    2.14    0.14    1.01
   2.16    2.04    1.36    0.34    1.01    1.22
```

Pattern 1. VASP's last line for each group, forward and then reversed:

```
   1 F= -.69772913E+03 E0= -.69748145E+03  d E =-.495357E+00
   1 F= -.69772692E+03 E0= -.69747928E+03  d E =-.495263E+00
   1 F= -.69772563E+03 E0= -.69747826E+03  d E =-.494738E+00
   1 F= -.69772609E+03 E0= -.69747802E+03  d E =-.496155E+00
   1 F= -.69771394E+03 E0= -.69746677E+03  d E =-.494332E+00
   1 F= -.69771010E+03 E0= -.69746209E+03  d E =-.496017E+00
   1 F= -.69769196E+03 E0= -.69744386E+03  d E =-.496187E+00
   1 F= -.69769193E+03 E0= -.69744465E+03  d E =-.494572E+00
   1 F= -.69770644E+03 E0= -.69745928E+03  d E =-.494320E+00
   1 F= -.69770644E+03 E0= -.69745807E+03  d E =-.496733E+00
```

| Group | A² (meV) | DFT's work (meV) | S (meV²/eV²) | D (meV²) | Mean square (meV²) | Its λ |
| --- | --- | --- | --- | --- | --- | --- |
| 1 | 0.2964 | 2.10 | 420.070 | 1.076 | 0.969 | 0.0789 |
| 2 | 0.4391 | 6.60 | 976.262 | 1.862 | 2.202 | 0.1199 |
| 3 | 1.0350 | 34.27 | 2156.949 | 5.113 | 4.944 | 0.1107 |
| 4 | 2.0426 | 74.26 | 4600.743 | 8.852 | 10.383 | 0.1123 |
| 5 | 1.7480 | 45.28 | 1390.394 | 2.844 | 3.151 | 0.0389 |

Pattern 2. VASP's last line for each group, forward and then reversed:

```
   1 F= -.69772918E+03 E0= -.69748099E+03  d E =-.496381E+00
   1 F= -.69772759E+03 E0= -.69748041E+03  d E =-.494365E+00
   1 F= -.69772549E+03 E0= -.69747896E+03  d E =-.493057E+00
   1 F= -.69772320E+03 E0= -.69747442E+03  d E =-.497576E+00
   1 F= -.69771367E+03 E0= -.69746606E+03  d E =-.495226E+00
   1 F= -.69771044E+03 E0= -.69746264E+03  d E =-.495603E+00
   1 F= -.69770506E+03 E0= -.69745835E+03  d E =-.493405E+00
   1 F= -.69770061E+03 E0= -.69745183E+03  d E =-.497577E+00
   1 F= -.69770387E+03 E0= -.69745575E+03  d E =-.496234E+00
   1 F= -.69770358E+03 E0= -.69745632E+03  d E =-.494522E+00
```

| Group | A² (meV) | DFT's work (meV) | S (meV²/eV²) | D (meV²) | Mean square (meV²) | Its λ |
| --- | --- | --- | --- | --- | --- | --- |
| 1 | 0.2108 | 1.36 | 345.123 | 0.879 | 0.796 | 0.0911 |
| 2 | 0.6205 | 9.63 | 1026.781 | 2.345 | 2.347 | 0.0904 |
| 3 | 1.0793 | 32.75 | 2318.079 | 5.982 | 5.353 | 0.1150 |
| 4 | 1.4207 | 52.32 | 2565.514 | 6.209 | 5.891 | 0.0916 |
| 5 | 1.9772 | 50.69 | 1492.795 | 3.285 | 3.402 | 0.0371 |

Pattern 3. VASP's last line for each group, forward and then reversed:

```
   1 F= -.69772841E+03 E0= -.69748095E+03  d E =-.494911E+00
   1 F= -.69772884E+03 E0= -.69748096E+03  d E =-.495760E+00
   1 F= -.69772683E+03 E0= -.69747921E+03  d E =-.495231E+00
   1 F= -.69772396E+03 E0= -.69747615E+03  d E =-.495621E+00
   1 F= -.69770797E+03 E0= -.69746136E+03  d E =-.493209E+00
   1 F= -.69770901E+03 E0= -.69746039E+03  d E =-.497238E+00
   1 F= -.69767687E+03 E0= -.69742651E+03  d E =-.500718E+00
   1 F= -.69768260E+03 E0= -.69743746E+03  d E =-.490280E+00
   1 F= -.69771526E+03 E0= -.69746774E+03  d E =-.495040E+00
   1 F= -.69771020E+03 E0= -.69746222E+03  d E =-.495958E+00
```

| Group | A² (meV) | DFT's work (meV) | S (meV²/eV²) | D (meV²) | Mean square (meV²) | Its λ |
| --- | --- | --- | --- | --- | --- | --- |
| 1 | 0.1539 | 0.90 | 254.556 | 0.594 | 0.583 | 0.0914 |
| 2 | 0.5178 | 7.34 | 890.012 | 2.124 | 2.041 | 0.0942 |
| 3 | 1.3022 | 41.25 | 2773.279 | 7.389 | 6.422 | 0.1143 |
| 4 | 2.7676 | 98.76 | 5510.163 | 15.893 | 12.857 | 0.1027 |
| 5 | 1.2780 | 33.02 | 853.874 | 1.486 | 1.914 | 0.0323 |

Here N = 1 × 22.2760 = 22.2760 per eV, which is kept at every width. Averaged over the patterns:

| Group | r | Frequency times √r (THz) | λ at 0.05 eV | λ at 0.1 eV | λ at 0.15 eV | λ at 0.2 eV | λ at 0.3 eV |
| --- | --- | --- | --- | --- | --- | --- | --- |
| 1 | 0.923 | 0.81 | 0.0936 | 0.0887 | 0.0871 | 0.0872 | 0.0894 |
| 2 | 0.932 | 1.58 | 0.0856 | 0.0985 | 0.1015 | 0.1033 | 0.1070 |
| 3 | 0.961 | 2.52 | 0.1222 | 0.1151 | 0.1133 | 0.1128 | 0.1145 |
| 4 | 1.008 | 3.79 | 0.0978 | 0.1008 | 0.1022 | 0.1028 | 0.1030 |
| 5 | 1.032 | 6.84 | 0.0329 | 0.0346 | 0.0361 | 0.0378 | 0.0403 |
| Sum |  |  | 0.4320 | 0.4377 | 0.4403 | 0.4439 | 0.4542 |

### The coupling and the temperature

| Gaussians' width (eV) | States per eV and atom at the Fermi level | λ in 80 atoms, at a fixed density of states | λ in 40 atoms, at a fixed density of states |
| --- | --- | --- | --- |
| 0.05 | 1.1138 | 0.508 | 0.432 |
| 0.1 | 1.1173 | 0.492 | 0.438 |
| 0.15 | 1.1041 | 0.482 | 0.440 |
| 0.2 | 1.0944 | 0.479 | 0.444 |
| 0.3 | 1.0805 | 0.480 | 0.454 |

The main supercell's patterns give 0.513 and 0.452 at 0.15 eV, and their mean is λ = 0.482. Each group's standard deviation over the patterns, as a share of its mean and pooled over the supercells, is 0.17, 0.19, 0.02, 0.09 and 0.08. Times its part of λ and over √2, these give 0.0071, 0.0131, 0.0019, 0.0076 and 0.0020, which in quadrature are the sampling error. The other errors are the difference from the smaller supercell, the average's largest change over the widths at which its mesh keeps half its density of states, and the density of states' error, given above:

| Sampling | Difference from the smaller cell, its sampling included | Gaussians' width in the average | In the density of states | In quadrature |
| --- | --- | --- | --- | --- |
| 0.017 | 0.042 | 0.025 | 0.000 | 0.052 |

At 47.99 K for each THz the groups' frequencies are 43, 81, 127, 189 and 338 K. Weighted by their parts of λ, their logarithmic mean is ω_log = 121 K and their root mean square is ω₂ = 157 K.

Allen and Dynes's formula is Tc = f₁ f₂ (ω_log/1.2) exp[−1.04 (1 + λ)/(λ − μ* (1 + 0.62 λ))], with f₁ = [1 + (λ/(2.46 (1 + 3.8 μ*)))^(3/2)]^(1/3) and f₂ = 1 + (ω₂/ω_log − 1) λ²/(λ² + (1.82 (1 + 6.3 μ*) ω₂/ω_log)²). It is zero where the denominator isn't positive. For μ* = 0.1 the denominator is 0.352, f₁ = 1.018 and f₂ = 1.005. In K, at λ and at the two ends of its bar:

| Coulomb repulsion μ*, a setting | At λ = 0.48 | At λ = 0.43 | At λ = 0.53 |
| --- | --- | --- | --- |
| 0 | 4.3 | 3.3 | 5.3 |
| 0.1 | 1.3 | 0.77 | 1.9 |
| 0.13 | 0.75 | 0.38 | 1.2 |
| 0.16 | 0.37 | 0.15 | 0.72 |

The electrons' heat capacity is γT, with γ = (π²k²/3) × 1.1138 per eV and atom × (1 + λ) = 3.892 mJ/K² for a mole of atoms.

The density's relative error, 0.001, moves both factors, and λ's other errors come to 0.052, so γ's bar is 2.625 × √(0.052² + [0.001 × (1 + 2λ)]²) = 0.136 mJ/K². The smaller supercell has ω_log = 104 K.

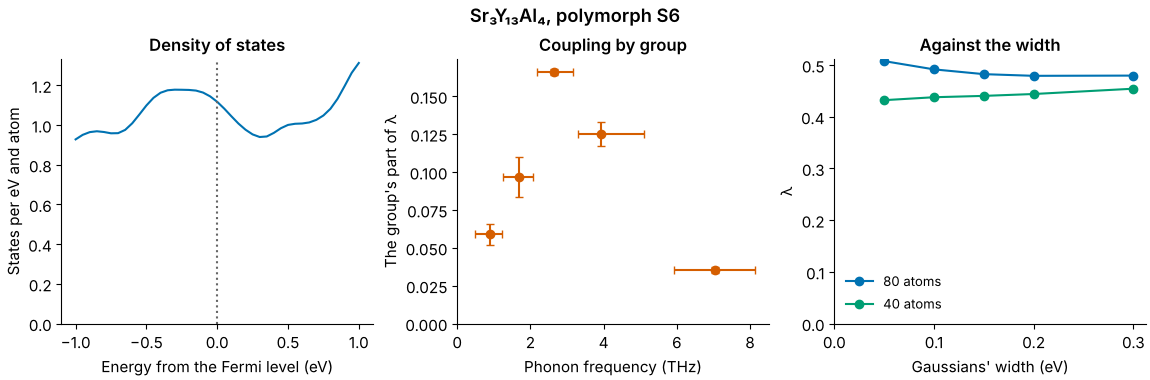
The density of states of both spins, with Gaussians of 0.1 eV (left). Each group of phonons' part of the coupling λ in the main supercell, with its range of frequencies and its sampling error (middle). The whole of λ against the width of the Gaussians that stand for the Fermi surface, at a fixed density of states (right).

### Limits

The main supercell holds 2 of the phonons' wave vectors, and the smaller one Γ alone. In the smaller one, pairs of different states have 92% of the weight, against 97% in the main one, and the states' own shifts stand in for the rest.

The Coulomb repulsion μ* wasn't calculated, so the temperature is given for several settings, and always with the same mean phonon.

Every mode takes its group's mean correction to the stiffness, though the coupling itself softens the modes that couple most. Using the mean therefore tends to underestimate λ, which no bar covers.

The theory is isotropic and harmonic. Spin polarisation, spin fluctuations and spin–orbit coupling are left out, and no bar covers those or the functional's error.

Relaxed in PET-MAD the atoms moved by up to 0.20 Å, so its curvatures were taken at DFT's positions.

Modes that are imaginary or under 0.25 THz in PET-MAD, which need not be so in DFT, are left out: 2 of the supercell's 237.

### Wall time and hardware

Phonons by finite displacements in PET-MAD, supercells of 80 and 40 atoms: 106 s of wall time on 16 virtual x86-64 CPUs (AMD EPYC), loading included
VASP, r²SCAN+rVV10, 40 atoms on 52 wave vectors: 2977 s of wall time on 60 virtual x86-64 CPUs
VASP, r²SCAN+rVV10, displaced supercell of 80 atoms on 4 wave vectors: a median of 1716 s of wall time each over 20 runs, on 60 virtual x86-64 CPUs
VASP, r²SCAN+rVV10, displaced supercell of 40 atoms on 7 wave vectors: a median of 454 s of wall time each over 30 runs, on 60 virtual x86-64 CPUs

## Molecular dynamics of Sr3Y13Al4, polymorph S6

Classical molecular dynamics in a learned interatomic potential, by velocity Verlet with stochastic rescaling of the velocities and of the cell, which sample the constant-temperature, constant-pressure ensemble. It asks whether the structure survives heat, where it melts, and how its atoms move. The nuclei are classical, which overstates the heat capacity and the expansion of light or stiffly bound atoms near room temperature, and understates their motion. The potential has no explicit electrons. The runs last tens of picoseconds in small boxes, so surviving them shows that nothing happens quickly, and says nothing of slow decomposition.

### The box

Relaxed again in the learned potential, the cell has 40 atoms, with a = 3.727, b = 12.506 and c = 27.743 Å, α = 101.0°, β = 93.7° and γ = 90.0°. Its volume is 31.666 Å³ per atom, 1.8% less than in r²SCAN+rVV10. This is the smallest cell with its shortest edges, and all directions below refer to it.

| Atom | Element | x | y | z |
| --- | --- | --- | --- | --- |
| 1 | Al | 0.3489 | 0.5242 | 0.8142 |
| 2 | Al | 0.2734 | 0.6702 | 0.6566 |
| 3 | Al | 0.1994 | 0.3930 | 0.5018 |
| 4 | Al | 0.9295 | 0.9206 | 0.9814 |
| 5 | Al | 0.8484 | 0.0244 | 0.8130 |
| 6 | Al | 0.7735 | 0.1744 | 0.6570 |
| 7 | Al | 0.6999 | 0.8977 | 0.5046 |
| 8 | Al | 0.4305 | 0.4180 | 0.9843 |
| 9 | Sr | 0.0849 | 0.1713 | 0.2903 |
| 10 | Sr | 0.5448 | 0.3737 | 0.2047 |
| 11 | Sr | 0.1344 | 0.4729 | 0.3476 |
| 12 | Sr | 0.0679 | 0.7123 | 0.2810 |
| 13 | Sr | 0.5029 | 0.6244 | 0.1425 |
| 14 | Sr | 0.5372 | 0.9256 | 0.2061 |
| 15 | Y | 0.4518 | 0.1110 | 0.0275 |
| 16 | Y | 0.8896 | 0.4722 | 0.8989 |
| 17 | Y | 0.8653 | 0.7237 | 0.8483 |
| 18 | Y | 0.3250 | 0.8351 | 0.7645 |
| 19 | Y | 0.8084 | 0.5857 | 0.7297 |
| 20 | Y | 0.2731 | 0.3685 | 0.6561 |
| 21 | Y | 0.7384 | 0.5236 | 0.5835 |
| 22 | Y | 0.6821 | 0.5594 | 0.4632 |
| 23 | Y | 0.2214 | 0.7399 | 0.5478 |
| 24 | Y | 0.0032 | 0.1147 | 0.1322 |
| 25 | Y | 0.6592 | 0.2683 | 0.4200 |
| 26 | Y | 0.9722 | 0.3602 | 0.0701 |
| 27 | Y | 0.4135 | 0.7230 | 0.9488 |
| 28 | Y | 0.9505 | 0.6093 | 0.0269 |
| 29 | Y | 0.3890 | 0.9729 | 0.8974 |
| 30 | Y | 0.3651 | 0.2234 | 0.8480 |
| 31 | Y | 0.8253 | 0.3357 | 0.7649 |
| 32 | Y | 0.3080 | 0.0854 | 0.7289 |
| 33 | Y | 0.7731 | 0.8659 | 0.6562 |
| 34 | Y | 0.2390 | 0.0253 | 0.5855 |
| 35 | Y | 0.1785 | 0.0588 | 0.4626 |
| 36 | Y | 0.7211 | 0.2401 | 0.5481 |
| 37 | Y | 0.1604 | 0.7799 | 0.4220 |
| 38 | Y | 0.4711 | 0.8709 | 0.0672 |
| 39 | Y | 0.9135 | 0.2230 | 0.9485 |
| 40 | Y | 0.6244 | 0.9662 | 0.3581 |

It was repeated 4×2×1 times, which gives 320 atoms and a box 14.9 Å wide at its narrowest. The time step was 3 fs, set by the lightest atom.

### Heating until it flows

Three independent runs began at 100 K and were heated at 20 K/ps at zero pressure, with the cell free to change size and shape. The first run's table has every element. Each row is a mean over 2 ps. An element's order is the projection of its 20 strongest Bragg amplitudes on those of the crystal at rest, Re Σ F(hkl) F₀(hkl)* / Σ |F₀(hkl)|². Vibration lowers it gently, and melting takes it to 0. Its move is the mean squared shift, in Å², of its atoms' mean positions since two rows before. The order counts as lost from where its mean over the atoms stays under 0.25, which sliding layers or turning groups can bring about too. The box flows from where every element's move stays over 1.5 Å².

| T (K) | Enthalpy (meV/atom) | V (Å³/atom) | Al order | Sr order | Y order | Mean order | Al move | Sr move | Y move |
| --- | --- | --- | --- | --- | --- | --- | --- | --- | --- |
| 120 | 0.0 | 31.786 | 0.99 | 0.99 | 0.98 | 0.99 | 0.00 | 0.00 | 0.00 |
| 160 | 10.2 | 31.808 | 0.99 | 0.98 | 0.98 | 0.98 | 0.00 | 0.00 | 0.00 |
| 199 | 20.7 | 31.849 | 0.98 | 0.97 | 0.97 | 0.97 | 0.00 | 0.01 | 0.00 |
| 239 | 30.8 | 31.850 | 0.98 | 0.97 | 0.97 | 0.97 | 0.00 | 0.01 | 0.00 |
| 279 | 42.9 | 31.982 | 0.97 | 0.97 | 0.96 | 0.97 | 0.00 | 0.01 | 0.00 |
| 319 | 52.6 | 32.049 | 0.97 | 0.95 | 0.96 | 0.96 | 0.00 | 0.03 | 0.00 |
| 358 | 60.0 | 32.002 | 0.96 | 0.95 | 0.95 | 0.96 | 0.00 | 0.03 | 0.00 |
| 398 | 70.9 | 32.114 | 0.96 | 0.94 | 0.95 | 0.95 | 0.00 | 0.00 | 0.00 |
| 438 | 83.4 | 32.177 | 0.95 | 0.93 | 0.94 | 0.94 | 0.01 | 0.07 | 0.01 |
| 478 | 95.9 | 32.282 | 0.95 | 0.94 | 0.93 | 0.94 | 0.00 | 0.01 | 0.00 |
| 518 | 104.3 | 32.369 | 0.95 | 0.90 | 0.93 | 0.93 | 0.00 | 0.15 | 0.00 |
| 557 | 113.7 | 32.299 | 0.94 | 0.93 | 0.93 | 0.93 | 0.01 | 0.04 | 0.00 |
| 597 | 121.2 | 32.268 | 0.94 | 0.91 | 0.92 | 0.93 | 0.00 | 0.18 | 0.00 |
| 637 | 140.4 | 32.333 | 0.94 | 0.91 | 0.92 | 0.92 | 0.01 | 0.07 | 0.01 |
| 677 | 143.4 | 32.463 | 0.93 | 0.85 | 0.91 | 0.90 | 0.01 | 0.32 | 0.01 |
| 716 | 158.0 | 32.528 | 0.92 | 0.85 | 0.89 | 0.89 | 0.01 | 0.09 | 0.01 |
| 756 | 171.7 | 32.513 | 0.92 | 0.88 | 0.89 | 0.90 | 0.01 | 0.13 | 0.00 |
| 796 | 189.1 | 32.625 | 0.91 | 0.87 | 0.89 | 0.89 | 0.00 | 0.06 | 0.00 |
| 836 | 196.5 | 32.727 | 0.91 | 0.87 | 0.87 | 0.88 | 0.01 | 0.02 | 0.01 |
| 876 | 213.0 | 33.049 | 0.90 | 0.82 | 0.85 | 0.85 | 0.02 | 0.13 | 0.02 |
| 915 | 225.0 | 32.785 | 0.89 | 0.86 | 0.85 | 0.86 | 0.01 | 0.03 | 0.01 |
| 955 | 228.2 | 32.914 | 0.88 | 0.80 | 0.83 | 0.84 | 0.01 | 0.09 | 0.01 |
| 995 | 244.5 | 33.039 | 0.87 | 0.75 | 0.81 | 0.81 | 0.01 | 0.12 | 0.01 |
| 1035 | 255.1 | 33.141 | 0.88 | 0.78 | 0.82 | 0.83 | 0.02 | 1.18 | 0.02 |
| 1074 | 267.2 | 33.105 | 0.87 | 0.78 | 0.83 | 0.83 | 0.02 | 0.83 | 0.02 |
| 1114 | 274.2 | 32.952 | 0.87 | 0.80 | 0.83 | 0.83 | 0.03 | 0.35 | 0.02 |
| 1154 | 287.8 | 33.106 | 0.87 | 0.77 | 0.82 | 0.82 | 0.02 | 0.68 | 0.01 |
| 1194 | 305.3 | 33.098 | 0.84 | 0.72 | 0.75 | 0.76 | 0.05 | 2.06 | 0.06 |
| 1234 | 316.5 | 33.179 | 0.82 | 0.72 | 0.75 | 0.76 | 0.04 | 2.21 | 0.04 |
| 1273 | 322.3 | 33.471 | 0.82 | 0.75 | 0.76 | 0.77 | 0.02 | 1.01 | 0.02 |
| 1313 | 336.6 | 33.195 | 0.79 | 0.62 | 0.67 | 0.69 | 0.03 | 1.82 | 0.05 |
| 1353 | 343.8 | 33.188 | 0.79 | 0.58 | 0.67 | 0.68 | 0.03 | 0.62 | 0.04 |
| 1393 | 361.8 | 33.629 | 0.77 | 0.44 | 0.62 | 0.62 | 0.03 | 1.57 | 0.04 |
| 1433 | 373.3 | 33.918 | 0.72 | 0.40 | 0.56 | 0.57 | 0.07 | 1.29 | 0.10 |
| 1472 | 384.8 | 33.946 | 0.66 | 0.22 | 0.48 | 0.48 | 0.13 | 5.04 | 0.20 |
| 1512 | 424.7 | 34.675 | 0.58 | 0.20 | 0.41 | 0.41 | 0.21 | 7.11 | 0.44 |
| 1552 | 428.6 | 34.379 | 0.56 | 0.13 | 0.38 | 0.38 | 0.18 | 5.20 | 0.33 |
| 1592 | 439.7 | 34.755 | 0.56 | 0.07 | 0.39 | 0.38 | 0.44 | 5.26 | 0.65 |
| 1631 | 459.6 | 34.924 | 0.53 | 0.02 | 0.37 | 0.35 | 0.38 | 7.60 | 0.54 |
| 1671 | 492.2 | 34.868 | 0.42 | 0.10 | 0.32 | 0.31 | 1.23 | 10.67 | 0.88 |
| 1711 | 538.0 | 35.271 | 0.31 | 0.07 | 0.22 | 0.22 | 2.11 | 6.41 | 1.72 |
| 1751 | 557.7 | 35.462 | 0.16 | 0.15 | 0.08 | 0.11 | 3.36 | 8.63 | 3.59 |
| 1791 | 599.1 | 35.398 | 0.01 | 0.10 | 0.02 | 0.03 | 6.46 | 12.60 | 6.78 |
| 1830 | 605.5 | 35.275 | 0.00 | 0.08 | -0.02 | 0.00 | 8.13 | 9.63 | 9.35 |
| 1870 | 625.3 | 35.600 | 0.01 | 0.08 | -0.01 | 0.01 | 9.19 | 9.31 | 10.49 |
| 1910 | 645.8 | 35.791 | 0.01 | 0.12 | 0.00 | 0.02 | 12.25 | 12.20 | 10.93 |

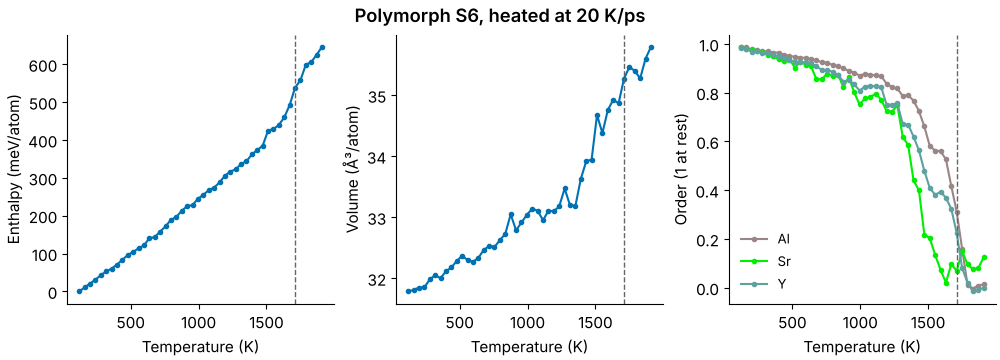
The enthalpy (from the first point), volume and each element's order as polymorph S6 is heated at 20 K/ps in the learned potential. The dashed line, at 1711 K, is where the order's mean over the atoms falls under 0.25 for good.

Heated at 20 K/ps, the crystal lost its order at about 1711 K and flowed from there. A perfect crystal with no surface superheats at this rate, so it would melt below where it flowed.

Another run, with the order's mean over the atoms, and the least move among the elements:

| T (K) | Enthalpy (meV/atom) | V (Å³/atom) | Mean order | Move |
| --- | --- | --- | --- | --- |
| 120 | 0.0 | 31.785 | 0.98 | 0.00 |
| 160 | 10.6 | 31.812 | 0.98 | 0.00 |
| 199 | 21.4 | 31.818 | 0.97 | 0.00 |
| 239 | 31.7 | 31.954 | 0.97 | 0.00 |
| 279 | 41.3 | 32.057 | 0.96 | 0.00 |
| 319 | 53.0 | 32.010 | 0.96 | 0.00 |
| 358 | 63.5 | 32.091 | 0.95 | 0.00 |
| 398 | 69.7 | 32.036 | 0.95 | 0.00 |
| 438 | 84.0 | 32.133 | 0.93 | 0.01 |
| 478 | 95.0 | 32.040 | 0.91 | 0.01 |
| 518 | 106.6 | 32.267 | 0.91 | 0.00 |
| 557 | 113.6 | 32.235 | 0.92 | 0.01 |
| 597 | 128.0 | 32.358 | 0.92 | 0.02 |
| 637 | 137.0 | 32.418 | 0.92 | 0.01 |
| 677 | 156.1 | 32.469 | 0.90 | 0.00 |
| 716 | 160.0 | 32.440 | 0.90 | 0.01 |
| 756 | 171.1 | 32.481 | 0.89 | 0.01 |
| 796 | 179.2 | 32.613 | 0.89 | 0.01 |
| 836 | 197.0 | 32.631 | 0.89 | 0.01 |
| 876 | 213.9 | 32.807 | 0.86 | 0.01 |
| 915 | 205.5 | 32.746 | 0.86 | 0.01 |
| 955 | 227.8 | 32.640 | 0.86 | 0.01 |
| 995 | 239.7 | 33.045 | 0.86 | 0.01 |
| 1035 | 255.7 | 33.067 | 0.85 | 0.01 |
| 1074 | 261.0 | 32.932 | 0.83 | 0.02 |
| 1114 | 258.4 | 32.994 | 0.85 | 0.01 |
| 1154 | 282.3 | 33.194 | 0.83 | 0.01 |
| 1194 | 299.0 | 33.228 | 0.82 | 0.01 |
| 1234 | 302.2 | 33.640 | 0.79 | 0.01 |
| 1273 | 327.1 | 33.331 | 0.78 | 0.02 |
| 1313 | 330.9 | 33.280 | 0.79 | 0.03 |
| 1353 | 348.7 | 33.350 | 0.74 | 0.06 |
| 1393 | 347.0 | 33.412 | 0.74 | 0.04 |
| 1433 | 372.5 | 33.641 | 0.66 | 0.05 |
| 1472 | 398.6 | 33.615 | 0.57 | 0.11 |
| 1512 | 399.5 | 33.714 | 0.45 | 0.15 |
| 1552 | 418.0 | 33.873 | 0.39 | 0.37 |
| 1592 | 429.0 | 34.329 | 0.36 | 0.41 |
| 1631 | 474.2 | 34.971 | 0.36 | 0.71 |
| 1671 | 480.2 | 35.024 | 0.38 | 0.67 |
| 1711 | 536.5 | 35.726 | 0.32 | 1.26 |
| 1751 | 576.7 | 35.709 | 0.14 | 3.04 |
| 1791 | 614.7 | 35.984 | 0.05 | 6.33 |
| 1830 | 622.2 | 35.784 | 0.01 | 7.97 |
| 1870 | 645.3 | 36.378 | 0.02 | 8.77 |
| 1910 | 660.3 | 36.363 | 0.02 | 9.71 |

Another run, with the order's mean over the atoms, and the least move among the elements:

| T (K) | Enthalpy (meV/atom) | V (Å³/atom) | Mean order | Move |
| --- | --- | --- | --- | --- |
| 120 | 0.0 | 31.737 | 0.98 | 0.00 |
| 160 | 10.9 | 31.817 | 0.98 | 0.00 |
| 199 | 20.3 | 31.831 | 0.98 | 0.00 |
| 239 | 29.9 | 31.786 | 0.97 | 0.00 |
| 279 | 40.7 | 32.044 | 0.95 | 0.00 |
| 319 | 51.6 | 32.023 | 0.96 | 0.00 |
| 358 | 61.3 | 32.087 | 0.96 | 0.00 |
| 398 | 71.7 | 32.004 | 0.95 | 0.00 |
| 438 | 85.1 | 32.187 | 0.94 | 0.01 |
| 478 | 93.6 | 32.219 | 0.94 | 0.00 |
| 518 | 107.0 | 32.122 | 0.93 | 0.00 |
| 557 | 113.2 | 32.213 | 0.92 | 0.00 |
| 597 | 128.6 | 32.290 | 0.91 | 0.00 |
| 637 | 141.5 | 32.359 | 0.90 | 0.00 |
| 677 | 150.6 | 32.397 | 0.91 | 0.00 |
| 716 | 155.3 | 32.605 | 0.91 | 0.01 |
| 756 | 174.0 | 32.745 | 0.90 | 0.01 |
| 796 | 181.3 | 32.807 | 0.89 | 0.01 |
| 836 | 189.3 | 32.678 | 0.89 | 0.01 |
| 876 | 198.6 | 32.542 | 0.88 | 0.01 |
| 915 | 217.5 | 32.561 | 0.87 | 0.01 |
| 955 | 224.0 | 32.671 | 0.86 | 0.02 |
| 995 | 239.0 | 33.073 | 0.83 | 0.03 |
| 1035 | 254.2 | 33.110 | 0.85 | 0.02 |
| 1074 | 259.3 | 33.003 | 0.84 | 0.03 |
| 1114 | 284.8 | 33.554 | 0.82 | 0.02 |
| 1154 | 285.0 | 33.133 | 0.81 | 0.01 |
| 1194 | 298.3 | 33.102 | 0.80 | 0.01 |
| 1234 | 310.8 | 33.288 | 0.79 | 0.04 |
| 1273 | 334.3 | 33.326 | 0.75 | 0.07 |
| 1313 | 333.2 | 33.616 | 0.75 | 0.02 |
| 1353 | 354.1 | 33.515 | 0.74 | 0.03 |
| 1393 | 367.0 | 33.761 | 0.73 | 0.04 |
| 1433 | 378.7 | 33.750 | 0.75 | 0.04 |
| 1472 | 392.7 | 33.658 | 0.75 | 0.06 |
| 1512 | 404.4 | 33.560 | 0.73 | 0.06 |
| 1552 | 403.5 | 33.644 | 0.74 | 0.05 |
| 1592 | 411.0 | 33.858 | 0.70 | 0.04 |
| 1631 | 458.9 | 34.243 | 0.64 | 0.11 |
| 1671 | 471.5 | 34.942 | 0.55 | 0.17 |
| 1711 | 512.5 | 35.341 | 0.46 | 0.59 |
| 1751 | 542.8 | 34.972 | 0.28 | 2.15 |
| 1791 | 591.6 | 35.152 | 0.07 | 5.22 |
| 1830 | 606.3 | 35.475 | 0.02 | 7.54 |
| 1870 | 621.4 | 35.606 | 0.03 | 9.64 |
| 1910 | 635.0 | 35.751 | 0.02 | 8.47 |
| 1950 | 668.7 | 35.734 | 0.03 | 8.75 |

Read in the same way, the runs give:

| Run | Order lost (K) | Flows (K) |
| --- | --- | --- |
| 1 | 1711 | 1711 |
| 2 | 1751 | 1751 |
| 3 | 1791 | 1751 |

Over 3 independent heating runs the order was lost at 1751 ± 23 K. That error is the runs' scatter, and leaves out the potential's own. It is the standard error of the mean, or half the step between rows if that is larger.

### The crystal beside its own melt

A second copy of the box was melted, and cooled to 1230 K. That melt and the crystal were each followed there for 8 ps at zero pressure. The enthalpy is from the crystal at rest. Errors are from five blocks, and are doubled, since blocks so short are correlated.

|  | Enthalpy (meV/atom) | V (Å³/atom) |
| --- | --- | --- |
| Crystal | 333.6 ± 6.5 | 33.093 ± 0.135 |
| Melt | 433.0 ± 9.7 | 34.234 ± 0.095 |

So the heat of melting at that temperature is 433.0 − 333.6 = 99 ± 12 meV per atom, and the volume changes by 34.234/33.093 − 1 = 3%. A melt that is thick at that temperature may not have had time to settle, which those errors leave out.

A surface takes away the barrier to melting, so such a melt was stacked on a slab of the crystal 54.9 Å thick, cut across the c axis where that leaves the least dipole. That gave 960 atoms, 84.5 Å long, with two interfaces of 386 Å². Copies settled for 4 ps at each temperature and then ran for 40 ps at zero pressure. Melting takes up heat and freezing gives it out, so the enthalpy shows which side grows. The table has it in meV per atom, from the mean of each run's first three values.

| Time (ps) | 980 K | 1100 K | 1230 K | 1350 K | 1470 K | 1590 K |
| --- | --- | --- | --- | --- | --- | --- |
| 1 | 0.9 | 0.0 | 2.5 | -1.2 | 0.8 | -6.5 |
| 3 | -0.8 | -2.5 | -1.0 | -0.6 | -4.0 | 4.0 |
| 5 | 0.0 | 2.5 | -1.5 | 1.8 | 3.2 | 2.6 |
| 7 | -4.9 | 7.0 | -2.7 | -5.7 | -9.6 | 3.4 |
| 9 | -2.3 | 0.6 | 2.6 | -10.0 | -16.6 | 13.4 |
| 11 | -6.9 | -5.0 | -8.5 | -6.7 | 3.3 | 20.4 |
| 13 | -3.3 | -5.7 | -9.0 | -13.1 | 0.2 | 29.6 |
| 15 | 2.9 | -6.2 | -1.6 | -3.3 | 5.1 | 29.1 |
| 17 | 0.1 | -6.3 | 3.2 | -2.0 | 9.0 | 30.0 |
| 19 | -2.4 | -4.0 | 2.1 | -8.7 | -0.1 | 29.0 |
| 21 | -5.2 | -4.6 | -4.2 | -16.0 | 6.8 | 51.2 |
| 23 | 1.1 | 4.9 | -9.2 | -10.1 | 1.8 | 49.3 |
| 25 | -2.6 | -1.5 | -9.2 | -10.2 | 5.1 | 39.6 |
| 27 | -5.1 | -6.6 | -6.3 | -17.0 | 6.7 | 25.9 |
| 29 | -4.8 | -4.1 | -5.2 | -12.8 | 10.4 | 30.9 |
| 31 | 0.5 | -4.2 | -5.6 | -7.2 | 12.2 | 35.2 |
| 33 | -4.6 | -12.2 | -4.2 | -11.0 | 4.3 | 38.8 |
| 35 | -5.4 | -13.1 | -5.0 | -10.1 | 12.3 | 43.3 |
| 37 | -2.4 | -10.4 | -4.8 | -3.8 | 12.5 | 39.0 |
| 39 | -3.5 | -10.0 | 3.7 | -11.4 | -2.0 | 28.2 |

The mean of the last three values, over the heat of melting of 99 meV per atom, is the run's rise, which is about the share of the box that melted between those times. It misses what melted sooner, so it can be small in a hot run whose slab has gone. Its error is from the scatter between successive values, taken 1.6 times since they are correlated. The table also gives the share of each element's atoms in the slab that ended within 1.5 Å of where they began, and the share of the melt's atoms within 0.7 Å of the crystal's lattice, carried on beyond its faces, at the start and at the end. A run melts if its rise is over 6% and over twice its error. If instead no element kept 30% of its places, its slab counts as gone, by melting while it settled, provided that a colder run melted. Otherwise it has only left its places, as sliding would do too. It grows if half the melt ends on the lattice, or if the enthalpy fell by 6% and the share on the lattice rose by 10 points, since a cold melt also gives out heat by relaxing.

| T (K) | Rise (%) | Al kept (%) | Sr kept (%) | Y kept (%) | Melt on the lattice (%) | Verdict |
| --- | --- | --- | --- | --- | --- | --- |
| 980 | -4 ± 3 | 100 | 47 | 100 | 2 to 3 | steady |
| 1100 | -11 ± 4 | 100 | 33 | 99 | 2 to 2 | steady |
| 1230 | -2 ± 4 | 100 | 54 | 99 | 3 to 4 | steady |
| 1350 | -8 ± 5 | 98 | 30 | 92 | 2 to 2 | steady |
| 1470 | 8 ± 8 | 87 | 6 | 80 | 3 to 2 | steady |
| 1590 | 37 ± 8 | 4 | 0 | 0 | 2 to 2 | melts |

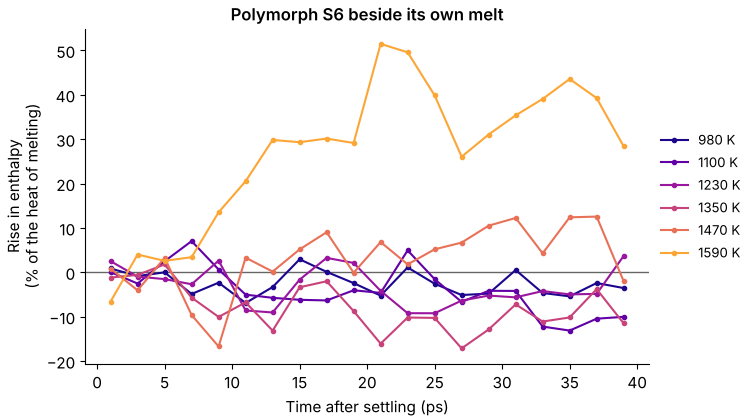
The enthalpy of a box of polymorph S6 and its melt against time, at 6 temperatures, from each run's start and as a share of the heat of melting. A rising line is melting, and a falling one is growth or a relaxing melt. A level line is a slab that neither melts nor grows, or one that has already gone.

Beside its own melt it melted from 1590 K, and at 1470 K did not clearly melt in 40 ps. It was never seen to grow, so the melting point may be well below 1590 K, and below runs in which the slab stood. A complex crystal grows far more slowly than it melts, and a slab this thin can melt a little below the bulk. This is melting to a liquid of the same composition, and a real sample may first split into other compounds, which takes longer than any of these runs.

### Runs at fixed temperatures

Independent runs began from the crystal at rest. Each settled for 10 ps and was measured for 20 ps at zero pressure, and then ran for 20 ps in its mean cell with a weak thermostat, so that the vibrations are undisturbed. The temperatures were chosen from the runs above. The enthalpy is measured from the crystal at rest, and errors are from five blocks.

| T set (K) | T found (K) | Enthalpy (meV/atom) | V (Å³/atom) | a (Å) | b (Å) | c (Å) | α (°) | β (°) | γ (°) |
| --- | --- | --- | --- | --- | --- | --- | --- | --- | --- |
| 300 | 307 | 80.5 ± 0.5 | 32.015 ± 0.016 | 3.734 ± 0.001 | 12.538 ± 0.010 | 27.933 ± 0.015 | 101.00 ± 0.05 | 94.00 ± 0.12 | 89.92 ± 0.05 |
| 550 | 546 | 145.1 ± 1.2 | 32.287 ± 0.018 | 3.755 ± 0.005 | 12.526 ± 0.009 | 28.058 ± 0.032 | 100.87 ± 0.08 | 94.78 ± 0.19 | 89.95 ± 0.07 |
| 825 | 845 | 227.7 ± 2.4 | 32.643 ± 0.021 | 3.779 ± 0.002 | 12.548 ± 0.013 | 28.100 ± 0.019 | 100.93 ± 0.17 | 93.44 ± 0.27 | 90.12 ± 0.10 |
| 1100 | 1110 | 306.5 ± 5.2 | 33.096 ± 0.065 | 3.770 ± 0.012 | 12.620 ± 0.045 | 28.694 ± 0.179 | 101.03 ± 0.11 | 98.39 ± 1.06 | 89.85 ± 0.14 |
| 1350 | 1370 | 388.2 ± 2.4 | 33.711 ± 0.074 | 3.813 ± 0.012 | 12.688 ± 0.018 | 28.465 ± 0.093 | 101.09 ± 0.12 | 93.45 ± 0.47 | 90.45 ± 0.14 |

A run that is still changing shows a drift. These are successive tenths of each measured stretch, as the enthalpy in meV per atom and V in Å³ per atom.

| Tenth | 300 K | 550 K | 825 K | 1100 K | 1350 K |
| --- | --- | --- | --- | --- | --- |
| 1 | 81.1, 32.018 | 141.9, 32.254 | 223.3, 32.814 | 303.6, 33.060 | 391.8, 33.743 |
| 2 | 82.9, 32.042 | 142.4, 32.364 | 228.0, 32.601 | 300.1, 33.060 | 401.0, 33.624 |
| 3 | 81.3, 32.004 | 140.8, 32.161 | 219.8, 32.511 | 302.3, 33.150 | 389.0, 33.587 |
| 4 | 81.5, 31.983 | 143.9, 32.297 | 220.8, 32.677 | 298.5, 32.696 | 385.1, 33.685 |
| 5 | 78.1, 31.903 | 149.4, 32.410 | 232.3, 32.686 | 295.0, 33.113 | 387.4, 33.693 |
| 6 | 80.8, 32.112 | 145.2, 32.229 | 221.2, 32.649 | 291.4, 33.088 | 377.4, 33.329 |
| 7 | 78.8, 32.091 | 146.2, 32.216 | 228.1, 32.610 | 306.7, 32.859 | 381.7, 33.588 |
| 8 | 79.9, 32.044 | 146.5, 32.306 | 235.1, 32.689 | 324.6, 33.289 | 388.7, 33.946 |
| 9 | 79.7, 31.956 | 148.2, 32.399 | 242.3, 32.564 | 324.2, 33.380 | 385.9, 34.259 |
| 10 | 80.6, 31.995 | 146.5, 32.236 | 226.1, 32.631 | 318.6, 33.270 | 393.5, 33.659 |

Straight lines were put through the runs at 300, 550, 825 and 1100 K. They take the two coldest runs, and further ones for as long as the framework stands, no element diffuses and the relaxed frame stays within 3 meV per atom of the coldest's (below). A line's slope is Σ (T − T̄) y / Σ (T − T̄)², where T is the temperature found and Σ (T − T̄)² = 367274 K². With y = ln V, the volume's expansion is 15.015/367274 = 41 ± 3 × 10⁻⁶/K. The same for a, b and c gives 13 ± 5, 8 ± 4 and 30 ± 11 × 10⁻⁶/K. With y the enthalpy in meV, the heat capacity is 103194/367274 = 0.2810 meV/K per atom, or 3.26 ± 0.07 k. The errors are from the blocks' errors, or from the points' scatter about the line where that is larger. These are means over that range with classical nuclei, and a classical harmonic crystal has exactly 3 k.

### Whether it survives

The last frame of each run was relaxed at 0 K, cell and all. A crystal that only vibrated returns to its starting energy, one that gathered defects ends above it, and an end below it is a lower structure or distortion that this box can hold. The framework counts as standing if the order's mean over the atoms is over 0.2 and some element's is over 0.3.

| T (K) | Al order | Sr order | Y order | Mean order | Relaxed energy (meV/atom) | Relaxed V (Å³/atom) | Atoms off their sites |
| --- | --- | --- | --- | --- | --- | --- | --- |
| 300 | 0.97 | 0.95 | 0.96 | 0.96 | 0.0 | 31.663 | 0 |
| 550 | 0.94 | 0.89 | 0.91 | 0.91 | 0.0 | 31.668 | 0 |
| 825 | 0.91 | 0.86 | 0.89 | 0.89 | 0.0 | 31.670 | 0 |
| 1100 | 0.75 | 0.57 | 0.56 | 0.60 | 0.0 | 31.672 | 0 |
| 1350 | 0.82 | 0.67 | 0.76 | 0.76 | 1.0 | 31.653 | 1 Sr, 1 Y |

The framework stood for 50 ps at 300, 550, 825, 1100 and 1350 K. Relaxed at 0 K, the last frame from 300, 550, 825 and 1100 K returned to the starting structure. That from 1350 K ended 1.0 meV per atom above the starting structure, with 2 atoms more than 0.7 Å from any starting site of their element. Sr diffused through the standing framework at 1350 K, with D = 7.9 × 10⁻⁶ cm²/s at 1350 K. Sr changed place at 1100 K without travelling far, whether by hops, by groups that turn or by a part that slid.

### Thermal motion

The atoms' paths were followed over the last 40 ps of each run.

The mean squared displacement of Al, in Å²:

| Time (ps) | 300 K | 550 K | 825 K | 1100 K | 1350 K |
| --- | --- | --- | --- | --- | --- |
| 0.05 | 0.051 | 0.093 | 0.144 | 0.192 | 0.237 |
| 0.10 | 0.072 | 0.136 | 0.224 | 0.315 | 0.406 |
| 0.15 | 0.066 | 0.124 | 0.208 | 0.302 | 0.398 |
| 0.26 | 0.106 | 0.202 | 0.342 | 0.493 | 0.639 |
| 0.46 | 0.086 | 0.157 | 0.264 | 0.414 | 0.583 |
| 0.77 | 0.092 | 0.157 | 0.261 | 0.402 | 0.557 |
| 1.33 | 0.080 | 0.158 | 0.260 | 0.399 | 0.546 |
| 2.29 | 0.086 | 0.165 | 0.269 | 0.409 | 0.562 |
| 3.98 | 0.086 | 0.163 | 0.279 | 0.414 | 0.558 |
| 6.02 | 0.086 | 0.163 | 0.274 | 0.440 | 0.543 |
| 8.01 | 0.091 | 0.163 | 0.272 | 0.437 | 0.544 |
| 10.00 | 0.082 | 0.158 | 0.264 | 0.456 | 0.561 |
| 11.98 | 0.083 | 0.170 | 0.279 | 0.474 | 0.559 |
| 13.97 | 0.089 | 0.166 | 0.266 | 0.456 | 0.585 |
| 16.01 | 0.088 | 0.152 | 0.274 | 0.456 | 0.562 |

The mean squared displacement of Sr, in Å²:

| Time (ps) | 300 K | 550 K | 825 K | 1100 K | 1350 K |
| --- | --- | --- | --- | --- | --- |
| 0.05 | 0.022 | 0.038 | 0.057 | 0.078 | 0.095 |
| 0.10 | 0.072 | 0.129 | 0.193 | 0.266 | 0.329 |
| 0.15 | 0.125 | 0.227 | 0.340 | 0.475 | 0.596 |
| 0.26 | 0.174 | 0.337 | 0.510 | 0.747 | 0.964 |
| 0.46 | 0.202 | 0.412 | 0.626 | 1.013 | 1.338 |
| 0.77 | 0.175 | 0.364 | 0.628 | 1.113 | 1.582 |
| 1.33 | 0.181 | 0.392 | 0.749 | 1.176 | 1.735 |
| 2.29 | 0.158 | 0.344 | 0.936 | 1.370 | 2.249 |
| 3.98 | 0.190 | 0.378 | 1.094 | 1.724 | 2.894 |
| 6.02 | 0.170 | 0.352 | 1.143 | 2.016 | 3.955 |
| 8.01 | 0.169 | 0.350 | 1.390 | 2.191 | 4.870 |
| 10.00 | 0.158 | 0.350 | 1.555 | 2.161 | 5.775 |
| 11.98 | 0.193 | 0.373 | 1.709 | 2.309 | 6.596 |
| 13.97 | 0.196 | 0.372 | 2.045 | 2.430 | 7.730 |
| 16.01 | 0.159 | 0.342 | 2.203 | 2.509 | 8.674 |

The mean squared displacement of Y, in Å²:

| Time (ps) | 300 K | 550 K | 825 K | 1100 K | 1350 K |
| --- | --- | --- | --- | --- | --- |
| 0.05 | 0.020 | 0.036 | 0.055 | 0.075 | 0.091 |
| 0.10 | 0.059 | 0.109 | 0.166 | 0.229 | 0.279 |
| 0.15 | 0.085 | 0.159 | 0.247 | 0.348 | 0.432 |
| 0.26 | 0.078 | 0.152 | 0.251 | 0.380 | 0.500 |
| 0.46 | 0.067 | 0.132 | 0.217 | 0.350 | 0.491 |
| 0.77 | 0.067 | 0.128 | 0.214 | 0.340 | 0.475 |
| 1.33 | 0.064 | 0.128 | 0.206 | 0.329 | 0.452 |
| 2.29 | 0.066 | 0.131 | 0.210 | 0.343 | 0.476 |
| 3.98 | 0.068 | 0.129 | 0.218 | 0.349 | 0.470 |
| 6.02 | 0.068 | 0.130 | 0.217 | 0.385 | 0.463 |
| 8.01 | 0.069 | 0.131 | 0.214 | 0.405 | 0.469 |
| 10.00 | 0.063 | 0.128 | 0.208 | 0.435 | 0.484 |
| 11.98 | 0.067 | 0.135 | 0.213 | 0.451 | 0.473 |
| 13.97 | 0.069 | 0.130 | 0.213 | 0.437 | 0.499 |
| 16.01 | 0.068 | 0.129 | 0.217 | 0.444 | 0.479 |

U is the variance of an atom's position along one direction, for the atoms that kept to one site, with their mean position over each picosecond within 1 Å of it, and B = 8π²U is the thermal factor that diffraction would measure. Their errors are from the scatter among copies of one site, and from how far the run was off its temperature, and are doubled, since the copies don't move independently. The counts and the furthest move compare an atom's mean position in the last picosecond with that in the first, so they leave out vibration and fast turning. D is a sixth of the slope of the mean squared displacement, between a tenth and four tenths of the run. It is resolved if it's over three times its error, from resampling the atoms, and ten atoms went beyond 2 Å, or if it's over twice its error and five went beyond 6 Å. The element then diffuses if two went beyond 6 Å, and otherwise D is an upper limit. Short of that, it changes place if any atom went beyond 2 Å, and strays if over a quarter of its atoms didn't keep to one site. Otherwise it vibrates, off its site if half its atoms ended over 0.5 Å from any.

| T (K) | Element | Atoms | Kept one site | Median from a site (Å) | U (Å²) | B (Å²) | Over 2 Å | Over 6 Å | Furthest (Å) | D (cm²/s) | Verdict |
| --- | --- | --- | --- | --- | --- | --- | --- | --- | --- | --- | --- |
| 300 | Al | 64 | 64 | 0.05 | 0.0145 ± 0.0007 | 1.15 ± 0.06 | 0 | 0 | 0.1 | not resolved | vibrates |
| 300 | Sr | 48 | 48 | 0.14 | 0.0282 ± 0.0016 | 2.23 ± 0.12 | 0 | 0 | 0.3 | not resolved | vibrates |
| 300 | Y | 208 | 208 | 0.05 | 0.0112 ± 0.0005 | 0.88 ± 0.04 | 0 | 0 | 0.1 | not resolved | vibrates |
| 550 | Al | 64 | 64 | 0.11 | 0.0268 ± 0.0005 | 2.12 ± 0.04 | 0 | 0 | 0.2 | not resolved | vibrates |
| 550 | Sr | 48 | 48 | 0.33 | 0.0610 ± 0.0018 | 4.81 ± 0.15 | 0 | 0 | 0.9 | not resolved | vibrates |
| 550 | Y | 208 | 208 | 0.11 | 0.0216 ± 0.0003 | 1.71 ± 0.02 | 0 | 0 | 0.3 | not resolved | vibrates |
| 825 | Al | 64 | 64 | 0.07 | 0.0448 ± 0.0022 | 3.54 ± 0.18 | 0 | 0 | 0.4 | not resolved | vibrates |
| 825 | Sr | 48 | 32 | 0.29 | 0.0865 ± 0.0046 | 6.83 ± 0.37 | 8 | 0 | 5.1 | not resolved | changes place |
| 825 | Y | 208 | 208 | 0.08 | 0.0356 ± 0.0017 | 2.81 ± 0.14 | 0 | 0 | 0.4 | not resolved | vibrates |
| 1100 | Al | 64 | 57 | 0.45 | 0.0728 ± 0.0017 | 5.75 ± 0.14 | 0 | 0 | 0.7 | not resolved | vibrates |
| 1100 | Sr | 48 | 0 | 0.93 | none | none | 16 | 0 | 4.0 | at most 9.83e-7 ± 2.46e-7 | changes place |
| 1100 | Y | 208 | 129 | 0.44 | 0.0526 ± 0.0011 | 4.16 ± 0.09 | 0 | 0 | 1.2 | not resolved | strays |
| 1350 | Al | 64 | 64 | 0.16 | 0.0930 ± 0.0030 | 7.34 ± 0.24 | 0 | 0 | 0.6 | not resolved | vibrates |
| 1350 | Sr | 48 | 14 | 0.48 | 0.1986 ± 0.0116 | 15.68 ± 0.92 | 16 | 8 | 15.0 | 7.92e-6 ± 2.61e-6 | diffuses |
| 1350 | Y | 208 | 205 | 0.14 | 0.0772 ± 0.0025 | 6.09 ± 0.19 | 0 | 0 | 0.7 | not resolved | vibrates |

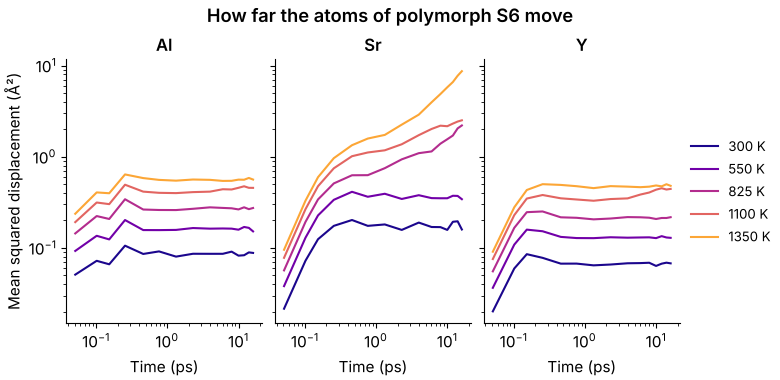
Each element's mean squared displacement against time in polymorph S6, with no defects put in. A level line is bounded motion, such as vibration or a group's turning, and one that keeps rising is hopping, diffusion or the sliding of layers or chains.

### Radial distributions

g(r) is the density of one element's atoms at a distance r from another's, over their mean density. It was gathered in the mean cell in steps of 0.05 Å, and is printed in steps of 0.1 Å from the first that isn't empty.

At 300 K:

| r (Å) | Al–Al | Al–Sr | Al–Y | Sr–Sr | Sr–Y | Y–Y |
| --- | --- | --- | --- | --- | --- | --- |
| 2.85 | 0 | 0 | 0.34 | 0 | 0 | 0 |
| 2.95 | 0.07 | 0 | 3.06 | 0 | 0 | 0 |
| 3.05 | 0.09 | 0 | 8.85 | 0 | 0 | 0.01 |
| 3.15 | 0.15 | 0 | 10.37 | 0 | 0 | 0.10 |
| 3.25 | 0.34 | 0 | 6.18 | 0.01 | 0 | 0.81 |
| 3.35 | 0.69 | 0 | 2.17 | 0.08 | 0.02 | 2.34 |
| 3.45 | 1.22 | 0 | 0.63 | 0.62 | 0.12 | 4.27 |
| 3.55 | 2.04 | 0 | 0.23 | 3.44 | 0.42 | 5.55 |
| 3.65 | 3.64 | 0 | 0.16 | 8.39 | 0.87 | 5.88 |
| 3.75 | 4.01 | 0 | 0.25 | 11.59 | 1.44 | 4.54 |
| 3.85 | 3.29 | 0 | 0.41 | 11.18 | 1.91 | 2.38 |
| 3.95 | 1.56 | 0 | 0.66 | 8.21 | 1.89 | 0.93 |
| 4.05 | 0.67 | 0 | 0.96 | 7.12 | 1.62 | 0.34 |
| 4.15 | 0.34 | 0.02 | 1.05 | 6.19 | 1.14 | 0.16 |
| 4.25 | 0.17 | 0.06 | 1.02 | 5.17 | 0.70 | 0.14 |
| 4.35 | 0.09 | 0.14 | 0.89 | 4.43 | 0.40 | 0.14 |
| 4.45 | 0.04 | 0.27 | 0.65 | 3.31 | 0.20 | 0.12 |
| 4.55 | 0.02 | 0.38 | 0.40 | 2.39 | 0.09 | 0.10 |
| 4.65 | 0.10 | 0.41 | 0.25 | 1.64 | 0.03 | 0.08 |
| 4.75 | 0.36 | 0.36 | 0.22 | 1.30 | 0.02 | 0.14 |
| 4.85 | 0.83 | 0.18 | 0.30 | 1.44 | 0.03 | 0.41 |
| 4.95 | 1.57 | 0.11 | 0.37 | 1.56 | 0.06 | 0.92 |
| 5.05 | 1.92 | 0.03 | 0.47 | 1.74 | 0.15 | 1.38 |
| 5.15 | 1.44 | 0.01 | 0.55 | 2.00 | 0.22 | 1.64 |
| 5.25 | 0.85 | 0 | 0.62 | 2.30 | 0.35 | 1.46 |
| 5.35 | 0.33 | 0 | 0.92 | 2.49 | 0.45 | 1.03 |
| 5.45 | 0.12 | 0.01 | 1.54 | 2.51 | 0.46 | 0.64 |
| 5.55 | 0.28 | 0.04 | 2.30 | 2.23 | 0.47 | 0.40 |
| 5.65 | 0.66 | 0.14 | 2.37 | 1.80 | 0.46 | 0.36 |
| 5.75 | 1.39 | 0.36 | 2.03 | 1.48 | 0.43 | 0.44 |
| 5.85 | 1.94 | 0.56 | 1.75 | 0.79 | 0.37 | 0.54 |
| 5.95 | 1.93 | 0.70 | 1.86 | 0.51 | 0.38 | 0.63 |

At 550 K:

| r (Å) | Al–Al | Al–Sr | Al–Y | Sr–Sr | Sr–Y | Y–Y |
| --- | --- | --- | --- | --- | --- | --- |
| 2.65 | 0 | 0 | 0.01 | 0 | 0 | 0 |
| 2.75 | 0.01 | 0 | 0.13 | 0 | 0 | 0 |
| 2.85 | 0.06 | 0 | 1.13 | 0 | 0 | 0 |
| 2.95 | 0.13 | 0 | 4.02 | 0 | 0 | 0 |
| 3.05 | 0.19 | 0 | 7.32 | 0 | 0 | 0.06 |
| 3.15 | 0.28 | 0 | 8.18 | 0 | 0 | 0.33 |
| 3.25 | 0.52 | 0 | 5.83 | 0.03 | 0.01 | 1.14 |
| 3.35 | 0.78 | 0 | 3.16 | 0.37 | 0.09 | 2.63 |
| 3.45 | 1.22 | 0 | 1.41 | 1.37 | 0.28 | 4.10 |
| 3.55 | 2.00 | 0 | 0.58 | 3.52 | 0.61 | 4.98 |
| 3.65 | 2.83 | 0 | 0.40 | 7.33 | 1.01 | 5.02 |
| 3.75 | 2.98 | 0 | 0.38 | 9.82 | 1.40 | 3.92 |
| 3.85 | 2.85 | 0 | 0.52 | 10.40 | 1.58 | 2.62 |
| 3.95 | 2.06 | 0.02 | 0.70 | 9.30 | 1.55 | 1.44 |
| 4.05 | 1.18 | 0.04 | 0.83 | 7.10 | 1.27 | 0.71 |
| 4.15 | 0.66 | 0.05 | 0.88 | 5.61 | 1.04 | 0.35 |
| 4.25 | 0.34 | 0.10 | 0.87 | 5.06 | 0.73 | 0.19 |
| 4.35 | 0.17 | 0.18 | 0.78 | 4.05 | 0.51 | 0.15 |
| 4.45 | 0.14 | 0.20 | 0.65 | 3.82 | 0.37 | 0.11 |
| 4.55 | 0.12 | 0.26 | 0.45 | 3.04 | 0.23 | 0.12 |
| 4.65 | 0.26 | 0.31 | 0.35 | 2.42 | 0.16 | 0.15 |
| 4.75 | 0.55 | 0.30 | 0.31 | 2.22 | 0.13 | 0.28 |
| 4.85 | 0.84 | 0.23 | 0.32 | 2.14 | 0.12 | 0.51 |
| 4.95 | 1.31 | 0.14 | 0.37 | 1.81 | 0.16 | 0.85 |
| 5.05 | 1.38 | 0.07 | 0.44 | 1.59 | 0.19 | 1.15 |
| 5.15 | 1.23 | 0.05 | 0.60 | 1.63 | 0.22 | 1.34 |
| 5.25 | 0.94 | 0.03 | 0.78 | 1.76 | 0.27 | 1.30 |
| 5.35 | 0.62 | 0.03 | 1.09 | 1.70 | 0.31 | 1.08 |
| 5.45 | 0.41 | 0.06 | 1.49 | 1.55 | 0.34 | 0.78 |
| 5.55 | 0.51 | 0.12 | 1.96 | 1.56 | 0.38 | 0.58 |
| 5.65 | 0.74 | 0.21 | 2.11 | 1.56 | 0.38 | 0.47 |
| 5.75 | 1.23 | 0.36 | 2.08 | 1.38 | 0.43 | 0.48 |
| 5.85 | 1.60 | 0.45 | 1.99 | 1.19 | 0.43 | 0.56 |
| 5.95 | 1.98 | 0.60 | 1.98 | 1.14 | 0.44 | 0.70 |

At 825 K:

| r (Å) | Al–Al | Al–Sr | Al–Y | Sr–Sr | Sr–Y | Y–Y |
| --- | --- | --- | --- | --- | --- | --- |
| 2.65 | 0.04 | 0 | 0.02 | 0 | 0 | 0 |
| 2.75 | 0.03 | 0 | 0.38 | 0 | 0 | 0 |
| 2.85 | 0.13 | 0 | 1.77 | 0 | 0 | 0 |
| 2.95 | 0.31 | 0 | 4.24 | 0 | 0 | 0.03 |
| 3.05 | 0.31 | 0 | 6.28 | 0.02 | 0 | 0.15 |
| 3.15 | 0.44 | 0 | 6.79 | 0.01 | 0.02 | 0.56 |
| 3.25 | 0.67 | 0 | 5.37 | 0.14 | 0.04 | 1.48 |
| 3.35 | 0.86 | 0 | 3.52 | 0.85 | 0.15 | 2.74 |
| 3.45 | 1.42 | 0 | 2.05 | 1.94 | 0.38 | 3.83 |
| 3.55 | 1.75 | 0 | 1.15 | 3.97 | 0.66 | 4.47 |
| 3.65 | 2.07 | 0 | 0.70 | 6.51 | 1.01 | 4.35 |
| 3.75 | 2.23 | 0.01 | 0.58 | 8.50 | 1.26 | 3.63 |
| 3.85 | 2.25 | 0.02 | 0.56 | 9.33 | 1.37 | 2.60 |
| 3.95 | 1.97 | 0.03 | 0.66 | 8.75 | 1.38 | 1.71 |
| 4.05 | 1.53 | 0.06 | 0.73 | 7.45 | 1.23 | 1.04 |
| 4.15 | 1.07 | 0.08 | 0.79 | 6.62 | 0.96 | 0.59 |
| 4.25 | 0.68 | 0.14 | 0.75 | 5.23 | 0.78 | 0.35 |
| 4.35 | 0.37 | 0.12 | 0.69 | 4.22 | 0.61 | 0.23 |
| 4.45 | 0.32 | 0.17 | 0.63 | 3.42 | 0.38 | 0.15 |
| 4.55 | 0.30 | 0.21 | 0.50 | 3.18 | 0.32 | 0.17 |
| 4.65 | 0.41 | 0.25 | 0.44 | 2.44 | 0.23 | 0.22 |
| 4.75 | 0.60 | 0.23 | 0.36 | 2.43 | 0.20 | 0.35 |
| 4.85 | 0.85 | 0.22 | 0.37 | 2.14 | 0.17 | 0.54 |
| 4.95 | 1.06 | 0.15 | 0.39 | 1.77 | 0.17 | 0.75 |
| 5.05 | 1.06 | 0.13 | 0.50 | 1.77 | 0.20 | 1.00 |
| 5.15 | 0.95 | 0.10 | 0.63 | 1.73 | 0.23 | 1.12 |
| 5.25 | 0.91 | 0.07 | 0.87 | 1.70 | 0.28 | 1.13 |
| 5.35 | 0.84 | 0.07 | 1.14 | 1.63 | 0.31 | 1.04 |
| 5.45 | 0.72 | 0.10 | 1.48 | 1.68 | 0.30 | 0.90 |
| 5.55 | 0.62 | 0.15 | 1.75 | 1.79 | 0.36 | 0.73 |
| 5.65 | 0.90 | 0.24 | 1.95 | 1.41 | 0.38 | 0.59 |
| 5.75 | 1.13 | 0.35 | 2.02 | 1.28 | 0.39 | 0.60 |
| 5.85 | 1.66 | 0.43 | 1.95 | 1.28 | 0.43 | 0.65 |
| 5.95 | 2.05 | 0.53 | 2.04 | 1.26 | 0.49 | 0.81 |

At 1100 K:

| r (Å) | Al–Al | Al–Sr | Al–Y | Sr–Sr | Sr–Y | Y–Y |
| --- | --- | --- | --- | --- | --- | --- |
| 2.45 | 0.01 | 0 | 0 | 0 | 0 | 0 |
| 2.55 | 0.04 | 0 | 0.01 | 0 | 0 | 0 |
| 2.65 | 0.06 | 0 | 0.13 | 0 | 0 | 0 |
| 2.75 | 0.13 | 0 | 0.72 | 0 | 0 | 0 |
| 2.85 | 0.50 | 0 | 2.17 | 0 | 0 | 0.02 |
| 2.95 | 0.45 | 0 | 4.08 | 0.02 | 0.01 | 0.07 |
| 3.05 | 0.49 | 0 | 5.78 | 0.03 | 0.01 | 0.31 |
| 3.15 | 0.52 | 0 | 5.76 | 0.15 | 0.05 | 0.79 |
| 3.25 | 0.76 | 0.01 | 4.83 | 0.47 | 0.13 | 1.67 |
| 3.35 | 0.97 | 0 | 3.59 | 1.22 | 0.23 | 2.68 |
| 3.45 | 1.52 | 0 | 2.47 | 2.50 | 0.47 | 3.58 |
| 3.55 | 1.69 | 0 | 1.46 | 4.48 | 0.67 | 4.09 |
| 3.65 | 1.71 | 0.01 | 1.09 | 5.91 | 0.89 | 3.88 |
| 3.75 | 2.06 | 0.02 | 0.81 | 7.67 | 1.07 | 3.34 |
| 3.85 | 1.89 | 0.02 | 0.65 | 8.47 | 1.15 | 2.59 |
| 3.95 | 1.68 | 0.04 | 0.64 | 8.63 | 1.12 | 1.76 |
| 4.05 | 1.37 | 0.06 | 0.66 | 7.30 | 1.03 | 1.24 |
| 4.15 | 0.98 | 0.08 | 0.68 | 6.29 | 0.88 | 0.80 |
| 4.25 | 0.87 | 0.10 | 0.65 | 5.34 | 0.82 | 0.53 |
| 4.35 | 0.59 | 0.15 | 0.68 | 4.41 | 0.66 | 0.36 |
| 4.45 | 0.47 | 0.16 | 0.61 | 3.69 | 0.51 | 0.28 |
| 4.55 | 0.48 | 0.18 | 0.58 | 3.32 | 0.45 | 0.28 |
| 4.65 | 0.51 | 0.18 | 0.51 | 2.83 | 0.35 | 0.33 |
| 4.75 | 0.49 | 0.21 | 0.47 | 2.64 | 0.31 | 0.41 |
| 4.85 | 0.69 | 0.18 | 0.46 | 2.04 | 0.27 | 0.55 |
| 4.95 | 0.80 | 0.14 | 0.48 | 2.03 | 0.26 | 0.72 |
| 5.05 | 0.86 | 0.14 | 0.57 | 1.80 | 0.24 | 0.87 |
| 5.15 | 0.99 | 0.11 | 0.72 | 1.56 | 0.26 | 0.98 |
| 5.25 | 0.98 | 0.13 | 0.88 | 1.42 | 0.27 | 1.00 |
| 5.35 | 0.88 | 0.13 | 1.15 | 1.39 | 0.27 | 0.97 |
| 5.45 | 0.86 | 0.13 | 1.39 | 1.52 | 0.31 | 0.85 |
| 5.55 | 0.92 | 0.20 | 1.62 | 1.40 | 0.33 | 0.77 |
| 5.65 | 0.97 | 0.26 | 1.83 | 1.45 | 0.37 | 0.70 |
| 5.75 | 1.31 | 0.37 | 1.95 | 1.47 | 0.37 | 0.68 |
| 5.85 | 1.63 | 0.43 | 2.04 | 1.44 | 0.42 | 0.77 |
| 5.95 | 2.13 | 0.46 | 2.07 | 1.56 | 0.47 | 0.98 |

At 1350 K:

| r (Å) | Al–Al | Al–Sr | Al–Y | Sr–Sr | Sr–Y | Y–Y |
| --- | --- | --- | --- | --- | --- | --- |
| 2.45 | 0.01 | 0 | 0 | 0 | 0 | 0 |
| 2.55 | 0.07 | 0 | 0.03 | 0 | 0 | 0 |
| 2.65 | 0.07 | 0 | 0.23 | 0 | 0 | 0 |
| 2.75 | 0.22 | 0 | 0.91 | 0 | 0 | 0.01 |
| 2.85 | 0.31 | 0 | 2.36 | 0 | 0 | 0.04 |
| 2.95 | 0.54 | 0 | 3.92 | 0.03 | 0.01 | 0.14 |
| 3.05 | 0.59 | 0 | 5.25 | 0.02 | 0.02 | 0.42 |
| 3.15 | 0.70 | 0 | 5.34 | 0.20 | 0.09 | 1.00 |
| 3.25 | 0.70 | 0.02 | 4.64 | 0.67 | 0.15 | 1.83 |
| 3.35 | 1.14 | 0.01 | 3.68 | 1.08 | 0.30 | 2.62 |
| 3.45 | 1.20 | 0.01 | 2.63 | 2.04 | 0.50 | 3.37 |
| 3.55 | 1.22 | 0.02 | 1.83 | 3.90 | 0.75 | 3.72 |
| 3.65 | 1.52 | 0.03 | 1.28 | 5.59 | 0.90 | 3.53 |
| 3.75 | 1.70 | 0.02 | 0.95 | 6.30 | 1.05 | 3.03 |
| 3.85 | 1.77 | 0.06 | 0.79 | 7.34 | 1.11 | 2.52 |
| 3.95 | 1.58 | 0.05 | 0.70 | 7.13 | 1.09 | 1.91 |
| 4.05 | 1.53 | 0.05 | 0.72 | 6.93 | 1.00 | 1.44 |
| 4.15 | 1.24 | 0.09 | 0.62 | 6.26 | 0.88 | 0.97 |
| 4.25 | 1.09 | 0.08 | 0.64 | 5.87 | 0.76 | 0.68 |
| 4.35 | 0.84 | 0.10 | 0.62 | 5.17 | 0.64 | 0.50 |
| 4.45 | 0.64 | 0.13 | 0.58 | 4.30 | 0.48 | 0.41 |
| 4.55 | 0.63 | 0.17 | 0.52 | 3.62 | 0.42 | 0.35 |
| 4.65 | 0.53 | 0.18 | 0.50 | 3.10 | 0.40 | 0.38 |
| 4.75 | 0.72 | 0.16 | 0.50 | 2.66 | 0.31 | 0.43 |
| 4.85 | 0.78 | 0.20 | 0.52 | 2.32 | 0.31 | 0.54 |
| 4.95 | 0.76 | 0.15 | 0.55 | 2.21 | 0.30 | 0.67 |
| 5.05 | 0.95 | 0.13 | 0.62 | 1.74 | 0.25 | 0.79 |
| 5.15 | 0.92 | 0.14 | 0.73 | 1.84 | 0.27 | 0.87 |
| 5.25 | 0.93 | 0.18 | 0.91 | 1.65 | 0.29 | 0.91 |
| 5.35 | 0.97 | 0.16 | 1.12 | 1.57 | 0.28 | 0.94 |
| 5.45 | 0.92 | 0.21 | 1.31 | 1.56 | 0.30 | 0.89 |
| 5.55 | 0.96 | 0.20 | 1.57 | 1.48 | 0.32 | 0.86 |
| 5.65 | 1.17 | 0.29 | 1.77 | 1.45 | 0.36 | 0.80 |
| 5.75 | 1.34 | 0.30 | 1.84 | 1.42 | 0.40 | 0.79 |
| 5.85 | 1.81 | 0.39 | 1.87 | 1.40 | 0.42 | 0.87 |
| 5.95 | 2.09 | 0.42 | 1.91 | 1.58 | 0.48 | 1.03 |

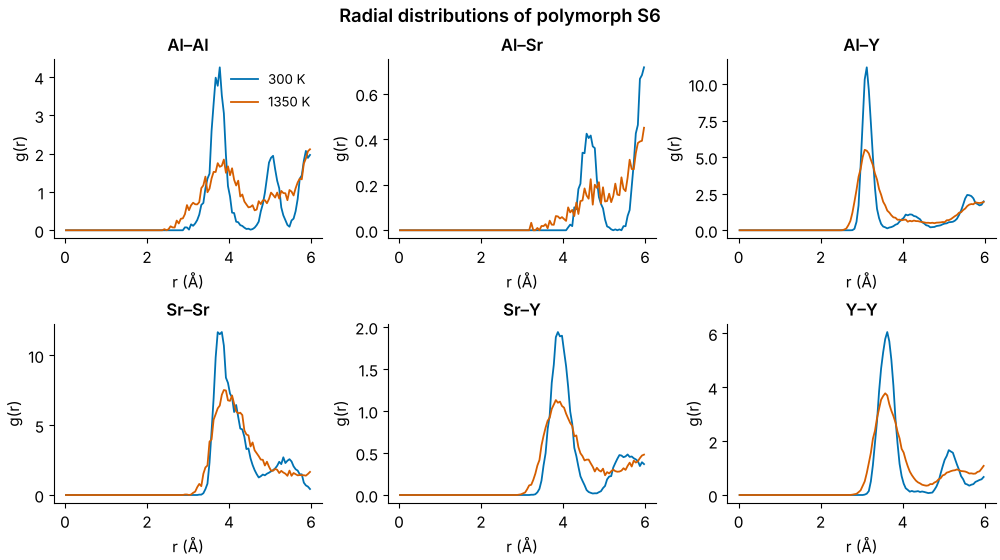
The radial distribution of each pair of elements in polymorph S6, at 300 and 1350 K.

The number of neighbours is the integral of 4πr²ρ g(r) out to the minimum after the first peak, on the finer steps. A peak under 0.8 doesn't count, and a pair is left out unless g(r), smoothed, then falls to under 1 and under 0.6 of the peak within the range gathered.

| T (K) | Pair | Peak (Å) | Height | Minimum (Å) | Of the second round the first | Of the first round the second |
| --- | --- | --- | --- | --- | --- | --- |
| 300 | Al–Al | 3.78 | 4.3 | 4.55 | 2.00 | 2.00 |
| 550 | Al–Al | 3.78 | 3.1 | 4.50 | 2.00 | 2.00 |
| 825 | Al–Al | 3.83 | 2.4 | 4.55 | 2.02 | 2.02 |
| 1100 | Al–Al | 3.73 | 2.2 | 4.50 | 1.97 | 1.97 |
| 1350 | Al–Al | 3.88 | 1.8 | 4.65 | 2.09 | 2.09 |
| 300 | Al–Y | 3.12 | 11.1 | 3.65 | 8.05 | 2.48 |
| 550 | Al–Y | 3.12 | 8.5 | 4.80 | 11.15 | 3.43 |
| 825 | Al–Y | 3.12 | 7.0 | 4.85 | 11.21 | 3.45 |
| 1100 | Al–Y | 3.12 | 5.9 | 4.85 | 11.18 | 3.44 |
| 1350 | Al–Y | 3.08 | 5.5 | 4.70 | 10.67 | 3.28 |
| 300 | Sr–Y | 3.88 | 1.9 | 4.80 | 4.34 | 1.00 |
| 550 | Sr–Y | 3.83 | 1.6 | 4.80 | 4.38 | 1.01 |
| 825 | Sr–Y | 3.93 | 1.5 | 4.90 | 4.46 | 1.03 |
| 1100 | Sr–Y | 3.83 | 1.2 | 5.10 | 4.75 | 1.10 |
| 1350 | Sr–Y | 3.83 | 1.1 | 5.10 | 4.70 | 1.09 |
| 300 | Y–Y | 3.62 | 6.0 | 4.65 | 9.36 | 9.36 |
| 550 | Y–Y | 3.62 | 5.2 | 4.50 | 9.27 | 9.27 |
| 825 | Y–Y | 3.58 | 4.6 | 4.50 | 9.27 | 9.27 |
| 1100 | Y–Y | 3.58 | 4.1 | 4.55 | 9.29 | 9.29 |
| 1350 | Y–Y | 3.58 | 3.8 | 4.60 | 9.33 | 9.33 |

### Vibrational spectra

Each element's spectrum is the power of the Fourier transform of its velocities, in overlapping windows of 4 ps, with the frequencies corrected for the time step. For comparison the 960 harmonic modes of the same box were found at 0 K by finite displacements, up to 8.3 THz, and none is imaginary beyond 0.3i THz. The difference between the two is from expansion and anharmonic motion.

The spectrum of Al in 1/THz, smoothed by a Gaussian of σ = 0.15 THz, up to 9.4 THz and without the empty rows:

| THz | Harmonic | 300 K | 550 K | 825 K | 1100 K | 1350 K |
| --- | --- | --- | --- | --- | --- | --- |
| 0.12 | 0.002 | 0.000 | 0.000 | 0.001 | 0.001 | 0.001 |
| 0.38 | 0.001 | 0.002 | 0.002 | 0.002 | 0.003 | 0.005 |
| 0.62 | 0.007 | 0.008 | 0.006 | 0.007 | 0.010 | 0.013 |
| 0.88 | 0.019 | 0.015 | 0.014 | 0.015 | 0.020 | 0.025 |
| 1.12 | 0.017 | 0.021 | 0.026 | 0.029 | 0.033 | 0.041 |
| 1.38 | 0.028 | 0.032 | 0.038 | 0.045 | 0.046 | 0.056 |
| 1.62 | 0.038 | 0.048 | 0.048 | 0.057 | 0.058 | 0.065 |
| 1.88 | 0.048 | 0.061 | 0.056 | 0.068 | 0.069 | 0.070 |
| 2.12 | 0.058 | 0.070 | 0.066 | 0.077 | 0.073 | 0.071 |
| 2.38 | 0.070 | 0.073 | 0.070 | 0.073 | 0.068 | 0.068 |
| 2.62 | 0.068 | 0.066 | 0.063 | 0.062 | 0.060 | 0.062 |
| 2.88 | 0.057 | 0.057 | 0.052 | 0.054 | 0.055 | 0.058 |
| 3.12 | 0.044 | 0.049 | 0.047 | 0.051 | 0.054 | 0.057 |
| 3.38 | 0.040 | 0.045 | 0.047 | 0.049 | 0.053 | 0.057 |
| 3.62 | 0.043 | 0.042 | 0.043 | 0.044 | 0.050 | 0.055 |
| 3.88 | 0.036 | 0.037 | 0.035 | 0.039 | 0.047 | 0.052 |
| 4.12 | 0.026 | 0.028 | 0.028 | 0.035 | 0.044 | 0.051 |
| 4.38 | 0.014 | 0.020 | 0.024 | 0.034 | 0.045 | 0.057 |
| 4.62 | 0.008 | 0.016 | 0.024 | 0.036 | 0.052 | 0.067 |
| 4.88 | 0.004 | 0.015 | 0.027 | 0.041 | 0.065 | 0.085 |
| 5.12 | 0.001 | 0.017 | 0.034 | 0.054 | 0.088 | 0.116 |
| 5.38 | 0.000 | 0.026 | 0.051 | 0.080 | 0.135 | 0.159 |
| 5.62 | 0.006 | 0.061 | 0.099 | 0.137 | 0.203 | 0.228 |
| 5.88 | 0.080 | 0.156 | 0.187 | 0.228 | 0.277 | 0.308 |
| 6.12 | 0.234 | 0.282 | 0.282 | 0.340 | 0.352 | 0.362 |
| 6.38 | 0.322 | 0.361 | 0.398 | 0.453 | 0.421 | 0.376 |
| 6.62 | 0.426 | 0.502 | 0.560 | 0.500 | 0.424 | 0.338 |
| 6.88 | 0.663 | 0.644 | 0.594 | 0.437 | 0.331 | 0.255 |
| 7.12 | 0.710 | 0.537 | 0.424 | 0.303 | 0.216 | 0.178 |
| 7.38 | 0.500 | 0.299 | 0.230 | 0.177 | 0.138 | 0.128 |
| 7.62 | 0.220 | 0.150 | 0.120 | 0.103 | 0.092 | 0.094 |
| 7.88 | 0.118 | 0.087 | 0.067 | 0.065 | 0.067 | 0.071 |
| 8.12 | 0.068 | 0.046 | 0.041 | 0.048 | 0.055 | 0.057 |
| 8.38 | 0.021 | 0.022 | 0.029 | 0.040 | 0.046 | 0.048 |
| 8.62 | 0.001 | 0.015 | 0.024 | 0.035 | 0.040 | 0.040 |
| 8.88 | 0.000 | 0.013 | 0.022 | 0.030 | 0.033 | 0.034 |
| 9.12 | 0.000 | 0.012 | 0.020 | 0.025 | 0.028 | 0.030 |
| 9.38 | 0.000 | 0.011 | 0.018 | 0.021 | 0.024 | 0.026 |

The spectrum of Sr in 1/THz, smoothed by a Gaussian of σ = 0.15 THz, up to 9.4 THz and without the empty rows:

| THz | Harmonic | 300 K | 550 K | 825 K | 1100 K | 1350 K |
| --- | --- | --- | --- | --- | --- | --- |
| 0.12 | 0.010 | 0.006 | 0.017 | 0.031 | 0.033 | 0.042 |
| 0.38 | 0.030 | 0.030 | 0.055 | 0.053 | 0.079 | 0.094 |
| 0.62 | 0.055 | 0.092 | 0.127 | 0.107 | 0.164 | 0.178 |
| 0.88 | 0.146 | 0.179 | 0.223 | 0.186 | 0.247 | 0.245 |
| 1.12 | 0.256 | 0.244 | 0.285 | 0.253 | 0.283 | 0.275 |
| 1.38 | 0.268 | 0.278 | 0.307 | 0.297 | 0.291 | 0.289 |
| 1.62 | 0.313 | 0.328 | 0.309 | 0.326 | 0.291 | 0.295 |
| 1.88 | 0.355 | 0.333 | 0.278 | 0.328 | 0.294 | 0.304 |
| 2.12 | 0.277 | 0.283 | 0.266 | 0.329 | 0.323 | 0.342 |
| 2.38 | 0.287 | 0.278 | 0.312 | 0.345 | 0.358 | 0.371 |
| 2.62 | 0.331 | 0.351 | 0.384 | 0.365 | 0.357 | 0.348 |
| 2.88 | 0.442 | 0.414 | 0.386 | 0.341 | 0.319 | 0.304 |
| 3.12 | 0.389 | 0.340 | 0.299 | 0.275 | 0.259 | 0.262 |
| 3.38 | 0.239 | 0.219 | 0.228 | 0.235 | 0.210 | 0.215 |
| 3.62 | 0.183 | 0.177 | 0.199 | 0.198 | 0.174 | 0.155 |
| 3.88 | 0.180 | 0.189 | 0.149 | 0.137 | 0.122 | 0.095 |
| 4.12 | 0.167 | 0.148 | 0.080 | 0.074 | 0.069 | 0.055 |
| 4.38 | 0.052 | 0.062 | 0.036 | 0.036 | 0.036 | 0.033 |
| 4.62 | 0.010 | 0.019 | 0.017 | 0.020 | 0.021 | 0.021 |
| 4.88 | 0.002 | 0.008 | 0.010 | 0.012 | 0.014 | 0.015 |
| 5.12 | 0.001 | 0.004 | 0.007 | 0.008 | 0.011 | 0.011 |
| 5.38 | 0.000 | 0.003 | 0.005 | 0.006 | 0.008 | 0.008 |
| 5.62 | 0.000 | 0.002 | 0.003 | 0.005 | 0.006 | 0.006 |
| 5.88 | 0.000 | 0.002 | 0.002 | 0.003 | 0.004 | 0.005 |
| 6.12 | 0.000 | 0.001 | 0.002 | 0.002 | 0.003 | 0.003 |
| 6.38 | 0.000 | 0.001 | 0.001 | 0.002 | 0.002 | 0.002 |
| 6.62 | 0.000 | 0.001 | 0.001 | 0.001 | 0.001 | 0.002 |
| 6.88 | 0.000 | 0.001 | 0.001 | 0.001 | 0.001 | 0.001 |
| 7.12 | 0.000 | 0.000 | 0.000 | 0.001 | 0.001 | 0.001 |
| 7.38 | 0.000 | 0.000 | 0.000 | 0.000 | 0.001 | 0.001 |

The spectrum of Y in 1/THz, smoothed by a Gaussian of σ = 0.15 THz, up to 9.4 THz and without the empty rows:

| THz | Harmonic | 300 K | 550 K | 825 K | 1100 K | 1350 K |
| --- | --- | --- | --- | --- | --- | --- |
| 0.12 | 0.007 | 0.001 | 0.001 | 0.001 | 0.002 | 0.004 |
| 0.38 | 0.002 | 0.004 | 0.004 | 0.006 | 0.010 | 0.017 |
| 0.62 | 0.011 | 0.014 | 0.015 | 0.017 | 0.028 | 0.039 |
| 0.88 | 0.031 | 0.028 | 0.034 | 0.037 | 0.055 | 0.069 |
| 1.12 | 0.037 | 0.048 | 0.062 | 0.070 | 0.091 | 0.113 |
| 1.38 | 0.071 | 0.085 | 0.104 | 0.120 | 0.134 | 0.164 |
| 1.62 | 0.119 | 0.140 | 0.150 | 0.171 | 0.181 | 0.205 |
| 1.88 | 0.166 | 0.195 | 0.194 | 0.228 | 0.231 | 0.237 |
| 2.12 | 0.210 | 0.243 | 0.245 | 0.279 | 0.274 | 0.269 |
| 2.38 | 0.286 | 0.283 | 0.290 | 0.302 | 0.298 | 0.291 |
| 2.62 | 0.317 | 0.307 | 0.318 | 0.306 | 0.308 | 0.302 |
| 2.88 | 0.321 | 0.326 | 0.327 | 0.309 | 0.317 | 0.317 |
| 3.12 | 0.312 | 0.337 | 0.335 | 0.323 | 0.333 | 0.327 |
| 3.38 | 0.333 | 0.348 | 0.351 | 0.336 | 0.334 | 0.320 |
| 3.62 | 0.367 | 0.348 | 0.344 | 0.320 | 0.316 | 0.296 |
| 3.88 | 0.352 | 0.330 | 0.307 | 0.288 | 0.276 | 0.250 |
| 4.12 | 0.325 | 0.290 | 0.258 | 0.239 | 0.214 | 0.195 |
| 4.38 | 0.266 | 0.214 | 0.191 | 0.174 | 0.147 | 0.138 |
| 4.62 | 0.146 | 0.135 | 0.122 | 0.113 | 0.093 | 0.087 |
| 4.88 | 0.087 | 0.072 | 0.070 | 0.066 | 0.056 | 0.057 |
| 5.12 | 0.031 | 0.029 | 0.033 | 0.036 | 0.037 | 0.040 |
| 5.38 | 0.002 | 0.012 | 0.017 | 0.023 | 0.029 | 0.033 |
| 5.62 | 0.000 | 0.009 | 0.015 | 0.021 | 0.027 | 0.030 |
| 5.88 | 0.004 | 0.012 | 0.017 | 0.023 | 0.027 | 0.030 |
| 6.12 | 0.012 | 0.018 | 0.022 | 0.027 | 0.029 | 0.030 |
| 6.38 | 0.019 | 0.021 | 0.027 | 0.031 | 0.031 | 0.028 |
| 6.62 | 0.022 | 0.029 | 0.034 | 0.033 | 0.029 | 0.024 |
| 6.88 | 0.038 | 0.037 | 0.036 | 0.028 | 0.023 | 0.018 |
| 7.12 | 0.042 | 0.032 | 0.027 | 0.020 | 0.015 | 0.013 |
| 7.38 | 0.030 | 0.018 | 0.015 | 0.012 | 0.010 | 0.010 |
| 7.62 | 0.013 | 0.010 | 0.008 | 0.007 | 0.007 | 0.007 |
| 7.88 | 0.008 | 0.006 | 0.005 | 0.005 | 0.005 | 0.006 |
| 8.12 | 0.005 | 0.003 | 0.003 | 0.004 | 0.004 | 0.004 |
| 8.38 | 0.001 | 0.002 | 0.002 | 0.003 | 0.004 | 0.004 |
| 8.62 | 0.000 | 0.001 | 0.002 | 0.003 | 0.003 | 0.003 |
| 8.88 | 0.000 | 0.001 | 0.002 | 0.002 | 0.002 | 0.002 |
| 9.12 | 0.000 | 0.001 | 0.001 | 0.002 | 0.002 | 0.002 |
| 9.38 | 0.000 | 0.001 | 0.001 | 0.001 | 0.002 | 0.002 |

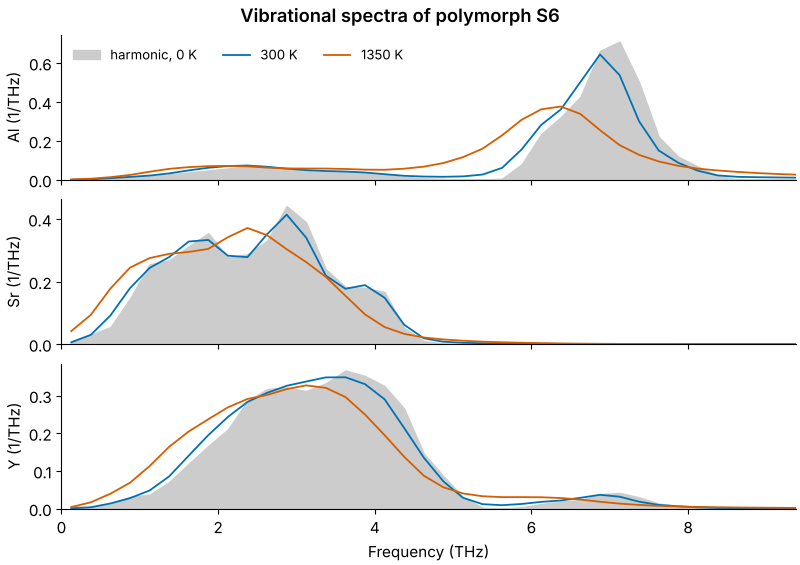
Each element's vibrational spectrum in polymorph S6, from its velocities at 300 and 1350 K, over the harmonic spectrum of the same box at 0 K (grey). Each curve has an area of 1.

Each element's mean frequency is the first moment of its spectrum before smoothing, from 0.2 THz to a quarter above the highest harmonic mode. Broad tails count in it, so it can rise while the peaks fall. The table has it in THz, with the error from the scatter between parts of the run, and its change from the harmonic one.

| Element | Harmonic | 300 K | 550 K | 825 K | 1100 K | 1350 K |
| --- | --- | --- | --- | --- | --- | --- |
| Al | 6.28 | 6.11 ± 0.03 (−2.6%) | 6.07 ± 0.03 (−3.3%) | 5.92 ± 0.03 (−5.7%) | 5.80 ± 0.02 (−7.6%) | 5.67 ± 0.02 (−9.7%) |
| Sr | 2.44 | 2.43 ± 0.03 (−0.8%) | 2.32 ± 0.04 (−5.3%) | 2.33 ± 0.02 (−4.8%) | 2.25 ± 0.02 (−8.0%) | 2.21 ± 0.01 (−9.6%) |
| Y | 3.37 | 3.31 ± 0.02 (−1.8%) | 3.28 ± 0.01 (−2.8%) | 3.21 ± 0.02 (−4.6%) | 3.15 ± 0.01 (−6.7%) | 3.07 ± 0.01 (−8.8%) |
